# Simulated properties of SrMnAg2I8, polymorph S11

The nominal charges in SrMnAg2I8 are Sr +2, Mn +4, Ag +1 and I -1. A structure search gave the polymorphs and their orderings their names. “The learned potential” is the interatomic potential of that search. Our DFT code, like VASP, is a plane-wave DFT code. r²SCAN+EpsX is a hybrid whose share of exact exchange is set by the crystal's calculated ε∞. These logs supplement a report on the compound, whose other calculations supply the inputs that aren't derived here.

S11, an ordered state, as relaxed in r²SCAN+rVV10 with no U, in fractional coordinates:
P1; a 4.481, b 11.212, c 34.821, α 98.6, β 90.2, γ 90.6
Sr 0.638 0.883 0.620
Sr 0.129 0.253 0.968
Sr 0.634 0.375 0.125
Sr 0.133 0.759 0.467
Mn 0.134 0.003 0.746
Mn 0.656 0.115 0.846
Mn 0.156 0.513 0.246
Mn 0.659 0.623 0.345
Ag 0.122 0.216 0.556
Ag 0.481 0.432 0.539
Ag 0.611 0.616 0.673
Ag 0.865 0.513 0.895
Ag 0.004 0.694 0.057
Ag 0.458 0.938 0.040
Ag 0.391 0.109 0.196
Ag 0.859 0.021 0.392
I 0.628 0.467 0.965
I 0.140 0.967 0.558
I 0.121 0.517 0.768
I 0.629 0.671 0.531
I 0.143 0.066 0.671
I 0.632 0.830 0.727
I 0.856 0.415 0.698
I 0.137 0.659 0.624
I 0.634 0.176 0.770
I 0.134 0.944 0.823
I 0.539 0.631 0.841
I 0.626 0.315 0.602
I 0.139 0.292 0.868
I 0.632 0.058 0.921
I 0.986 0.822 0.993
I 0.242 0.727 0.913
I 0.634 0.972 0.463
I 0.134 0.456 0.060
I 0.067 0.011 0.258
I 0.628 0.170 0.032
I 0.142 0.572 0.171
I 0.639 0.338 0.225
I 0.784 0.909 0.187
I 0.128 0.160 0.128
I 0.642 0.685 0.270
I 0.137 0.451 0.322
I 0.530 0.129 0.336
I 0.529 0.807 0.102
I 0.141 0.798 0.367
I 0.635 0.564 0.420
I 0.005 0.327 0.489
I 0.250 0.230 0.408
Sr has 8 I at 3.27–3.85 Å; Mn has 6 I at 2.78–3.09 Å; Ag has 4 I at 2.75–3.08 Å; I–I contacts of 2.79–3.21 Å.
By those neighbours, the Sr polyhedra share edges and faces with one another and form chains; the Mn polyhedra share edges with one another and form chains; the Ag polyhedra share corners and edges with one another and form isolated groups and chains. All the bonds between cations and anions together form isolated groups and a three-dimensional network.

A calculation below may use another cell or other axes, or relax the structure again.

## Magnetism of SrMnAg2I8, polymorph S11

These runs look for the magnetic ground state. They fix a Hubbard U, try several fillings of the open shells, and go on to compare spin orders where there are any to compare.

Starting structure, polymorph S11, as r²SCAN+rVV10 relaxed it
atoms  volume (Å³ an atom)
48     36.038

Our DFT code, linear response in r²SCAN+U, polymorph S11, in a first state, with U in = Mn 4.0 eV, cell repeated 2×1×1
Crystal: 96 atoms, lattice volume = 3459.670 Å³
Mn (atom 0 and its equivalents): n₀ = 5.2035, χ₀ = -0.0616 eV⁻¹, χ = -0.0534 eV⁻¹, U = 2.499 eV
Mn (atom 1 and its equivalents): n₀ = 5.2064, χ₀ = -0.0628 eV⁻¹, χ = -0.0541 eV⁻¹, U = 2.536 eV
Mn (atom 2 and its equivalents): n₀ = 5.2065, χ₀ = -0.0627 eV⁻¹, χ = -0.0541 eV⁻¹, U = 2.531 eV
Mn (atom 3 and its equivalents): n₀ = 5.2070, χ₀ = -0.0629 eV⁻¹, χ = -0.0542 eV⁻¹, U = 2.535 eV

Our DFT code, linear response in r²SCAN+U, polymorph S11, in the lowest state of the search below, with U in = Mn 2.53 eV, cell repeated 2×1×1
Crystal: 96 atoms, lattice volume = 3459.670 Å³
Mn (atom 0 and its equivalents): n₀ = 5.2415, χ₀ = -0.0783 eV⁻¹, χ = -0.0646 eV⁻¹, U = 2.700 eV
Mn (atom 1 and its equivalents): n₀ = 5.2448, χ₀ = -0.0797 eV⁻¹, χ = -0.0654 eV⁻¹, U = 2.736 eV
Mn (atom 2 and its equivalents): n₀ = 5.2448, χ₀ = -0.0796 eV⁻¹, χ = -0.0654 eV⁻¹, U = 2.731 eV
Mn (atom 3 and its equivalents): n₀ = 5.2454, χ₀ = -0.0799 eV⁻¹, χ = -0.0656 eV⁻¹, U = 2.736 eV

U by element, polymorph S11. The U used comes from the state before the last search, as the mean over that element's sites, and the last column is how far it moves when recalculated in that search's lowest state
element  U used (eV)  from             change (eV)
Mn       2.53         linear response  0.2

Occupation-matrix control in r²SCAN+U, polymorph S11, Mn with 3 electrons: 12 of 12 starts converged, and the lowest 10 end within 1 meV an ion of each other
above lowest (eV an ion)  gap (eV)  moments (μB)
0.0000                    1.05      Mn |m| 4.60 to 4.62

Our DFT code, U-ramping in r²SCAN+U, polymorph S11 (some columns)
ramp step   1: up U = 0.0000 eV  F+E_penalty+E_count = -331601.45212417 eV  (n_scf = 27, accepted)
ramp step   2: up U = 0.2500 eV  F+E_penalty+E_count = -331601.29670669 eV  (n_scf = 11, accepted)
ramp step   3: up U = 0.5000 eV  F+E_penalty+E_count = -331601.14510615 eV  (n_scf = 11, accepted)
ramp step   4: up U = 1.0000 eV  F+E_penalty+E_count = -331600.85306548 eV  (n_scf = 12, accepted)
ramp step   5: up U = 1.5000 eV  F+E_penalty+E_count = -331600.57543197 eV  (n_scf = 12, accepted)
ramp step   6: up U = 2.2500 eV  F+E_penalty+E_count = -331600.18477107 eV  (n_scf = 12, accepted)
ramp step   7: up U = 2.5300 eV  F+E_penalty+E_count = -331600.04653014 eV  (n_scf = 11, accepted)

The routes to the ground state at that U, polymorph S11. Each is named for its start, which the run is free to leave. The fillings tried have the nominal charge's count of electrons, or one within an electron of it. Where none of them beat the state that the search began with, an element's lowest filling is that state's
route                          E (eV)         gap (eV)  moments (μB)
lowest of all                  -331600.04653  1.051     Mn +4.62,+4.61,+4.61,+4.61
each element's lowest filling  -331600.04652  1.051     Mn +4.62,+4.61,+4.61,+4.60
Our code's search              -331600.04653  1.051     Mn +4.62,+4.61,+4.61,+4.61
U-ramping                      -331600.04653  1.051     Mn +4.62,+4.61,+4.61,+4.61

The state that goes on, after relaxation of the cell and atoms in r²SCAN+U+D4, polymorph S11
state      atoms  volume (Å³ an atom)  space group  E (eV)         gap (eV)  moments (μB)
filling 1  48     36.798               P1           -331606.06644  1.033     Mn +4.64,+4.63,+4.63,+4.63

The primitive cell to which the supercells and wavevectors below refer, and its spins, polymorph S11
a =   4.5005   0.0052  -0.0051  (Å; length 4.501)
b =  -0.0957  11.3390  -0.0066  (Å; length 11.339)
c =  -0.1534  -5.2666  34.6152  (Å; length 35.014)
element  fractional position   moment (μB)
Mn       0.1364 0.0041 0.7458  +4.64
Mn       0.6538 0.1183 0.8459  +4.63
Mn       0.1563 0.5100 0.2459  +4.63
Mn       0.6586 0.6221 0.3452  +4.63

Collinear spin orders in r²SCAN+U, polymorph S11: the lowest 14 of 33, each against parallel spins in its own supercell (rows of the matrix on the primitive cell)
supercell    spins     above parallel (meV a primitive cell)  gap (eV)
100/011/002  uuuudddd  -0.141                                 1.04
100/011/002  uuuudduu  -0.062                                 1.04
101/010/002  uuuudddd  0.393                                  1.04
101/010/002  uuuddddu  0.792                                  1.04
101/010/002  uduududd  1.084                                  1.04
101/010/002  ududdudu  1.484                                  1.04
101/011/002  uuuudddd  1.553                                  1.04
101/011/002  uuuddddu  1.948                                  1.04
101/010/002  uuuuddud  1.986                                  1.04
101/011/002  uduududd  2.230                                  1.04
101/011/002  ududdudu  2.624                                  1.04
101/010/002  uduuduud  2.677                                  1.04
101/011/002  uuuuddud  2.854                                  1.04
100/011/002  uuuuuddd  2.861                                  1.04

The order that is called the lowest from here on, polymorph S11
uuuudddd in 100/011/002

Heisenberg fit, E = −Σ J s·s′ over pairs of unit spins within 13.5 Å, polymorph S11: 33 orders, rms energy 6.126 meV, rms miss of an order that is left out 0.103 meV
pair   distance (Å)  pairs a cell  J (meV)         error (meV)
Mn–Mn  4.16–4.18     3             1.377           0.167
Mn–Mn  4.23–4.23     1             1.539           0.168
Mn–Mn  4.50–4.50     4             -0.559          0.005
Mn–Mn  7.58–7.63     3             0.190           0.163
Mn–Mn  7.67–7.67     1             not determined
Mn–Mn  9.00–9.00     4             not determined
Mn–Mn  11.33–11.37   7             0.064           0.005
Mn–Mn  11.38–11.38   1             0.026           0.022
Mn–Mn  11.75–11.77   2             not determined
Mn–Mn  11.81–11.84   2             not determined
Mn–Mn  12.17–12.17   4             not determined
Mn–Mn  12.23–12.23   4             not determined
Mn–Mn  12.75–12.79   3             -0.018          0.029
Mn–Mn  12.80–12.80   1             -0.043          0.031
Mn–Mn  12.95–12.99   2             -0.026          0.031
Mn–Mn  13.06–13.08   2             -0.035          0.029

Our DFT code, HSE06, polymorph S11, the lowest order, run in supercell 100/011/002
Crystal: 96 atoms, lattice volume = 3532.617 Å³
Magnetization: 0.0000 μB (796.0000 up, 796.0000 down)
Absolute magnetization: 40.2352 μB (∫|ρ↑−ρ↓|, with the PAW one-centre terms)
E sigma→0 (E₀):  -662257.909552 eV

Our DFT code, HSE06, polymorph S11, a rival (uuuudduu in 100/011/002), run in supercell 100/011/002
Crystal: 96 atoms, lattice volume = 3532.617 Å³
Magnetization: 20.0000 μB (806.0000 up, 786.0000 down)
Absolute magnetization: 40.2457 μB (∫|ρ↑−ρ↓|, with the PAW one-centre terms)
E sigma→0 (E₀):  -662257.909464 eV

That rival above the lowest order, polymorph S11. It is the closest among the orders that fit one supercell with the lowest, kept their moments before the hybrid and differ from it in the fitted pairs' alignments. The hybrid's difference is rounded to a hundredth of a meV
functional  meV a primitive cell
r²SCAN+U    0.079
HSE06       0.040

Classical Monte Carlo on the fitted couplings, without anisotropy, polymorph S11. Those that aren't determined keep the damped fit's own values. The order parameter m is the root of the spins' share in their strongest wavevector, and the other columns are the largest cell's. χ is from the net moment's mean square with nothing subtracted, so in a cell with a net moment it grows with the cell
T (K)  m, 576 spins  m, 1152 spins  m, 4160 spins  C (k_B a spin)  χ (μB/T a spin)  net moment / saturation  wavevector
0.391  0.621         0.524          0.368          1.13            130              0.045                    0.308 0 0.75
0.519  0.499         0.515          0.398          1.02            44.7             0.031                    0.308 0 0
0.689  0.512         0.572          0.395          1.11            98.4             0.054                    0.308 0 0.5
0.914  0.463         0.536          0.380          0.94            42.2             0.041                    0.308 0 0.75
1.21   0.471         0.478          0.350          0.99            22               0.034                    0.308 0 0.75
1.61   0.403         0.388          0.252          1.51            11.3             0.028                    0.308 0 0
2      0.265         0.202          0.130          1.27            8.64             0.027                    0.308 0 0.25
2.64   0.210         0.158          0.094          1.03            5.68             0.025                    0.308 0.9 0.25
3.51   0.191         0.144          0.080          0.65            3.24             0.022                    0.269 0.9 0.75

Peaks in that Monte Carlo, polymorph S11
spins  peak of m's variance (K)  maximum of smoothed C (K)  its height (k_B a spin)
576    1.03                      1.73                       1.36
1152   1.5                       1.5                        1.42
4160   1.17                      1.61                       1.42
peak of m's variance for 8 sets of couplings drawn from the fit's errors, each cooled through half as many temperatures, 576 spins (K): 1.43, 0.89, 0.5, 0.52, 1.03, 0.6, 1.39, 0.5
their standard deviation (K): 0.39
m at the lowest temperature (0.391 K), from the smallest cell to the largest: 0.621, 0.524, 0.368
the largest cell's strongest wavevector at the 16 temperatures below the peak: 0.308 0 0 at 8; 0.308 0 0.75 at 4; 0.308 0 0.25 at 2; 0.308 0 0.5 at 2
its highest m there: 0.398, too low to establish an order with one wavevector

The lowest order after its own relaxation in r²SCAN+U+D4, polymorph S11. A supercell has its own k-mesh, so this energy doesn't compare with the primitive cell's
state         atoms  volume (Å³ an atom)  space group  E (eV)         gap (eV)  moments (μB)
lowest order  96     36.798               P1           -663212.13134  1.034     Mn +4.64,+4.63,+4.63,+4.63,-4.64,-4.63,-4.63,-4.63



Our DFT code, the lowest of the runs with spin–orbit coupling, polymorph S11. Fully relativistic potentials give this energy a zero of its own
Magnetization: |M| = 0.0000 μB,  M = (+0.0000, -0.0000, +0.0000) μB
E sigma→0 (E₀):  -662265.135357 eV
--- Hubbard shell moments (per corrected site; Tr N in electrons; μ in μ_B) ---
  shell 0 (Mn): Tr N=5.2334  μ_S=(-1.1302, +4.3573, +1.5119)  μ_L=(-0.0044, +0.0170, +0.0069)  μ=(-1.1346, +4.3743, +1.5188)
  shell 1 (Mn): Tr N=5.2355  μ_S=(-1.1293, +4.3539, +1.5107)  μ_L=(-0.0050, +0.0175, +0.0065)  μ=(-1.1343, +4.3713, +1.5172)
  shell 2 (Mn): Tr N=5.2362  μ_S=(-1.1292, +4.3535, +1.5106)  μ_L=(-0.0041, +0.0174, +0.0065)  μ=(-1.1333, +4.3709, +1.5171)
  shell 3 (Mn): Tr N=5.2364  μ_S=(-1.1291, +4.3532, +1.5105)  μ_L=(-0.0050, +0.0176, +0.0065)  μ=(-1.1341, +4.3708, +1.5170)
  shell 4 (Mn): Tr N=5.2334  μ_S=(+1.1302, -4.3573, -1.5119)  μ_L=(+0.0044, -0.0170, -0.0069)  μ=(+1.1346, -4.3743, -1.5188)
  (the other shells' lines are left out)

Our DFT code, high-frequency dielectric tensor by linear response in HSE06, polymorph S11, and the hybrid's share of exact exchange
  4.401   -0.031    0.069
 -0.031    4.013    0.670
  0.069    0.670    7.212
3 / trace = 3 / 15.626 = 0.192
Our DFT code warned that the k-mesh looks too coarse for this response.

On the structure relaxed in r2SCAN+EpsX+D4, polymorph S11 (96 atoms, P1, 36.525 Å³ an atom). The gaps are between the points of a coarse k-mesh, and so are upper limits
method and order                E (eV)         gap (eV)  net moment (μB)  moments (μB)
r2SCAN+EpsX+D4, lowest order    -663214.01568  2.282     0.0              Mn +4.63,+4.62,+4.62,+4.61,-4.63,-4.62,-4.62,-4.61
r2SCAN+EpsX+D4, parallel spins  -663214.01551  2.251     40.0             Mn +4.63,+4.62,+4.62,+4.61,+4.63,+4.62,+4.62,+4.61
HSE06+D4, lowest order          -662288.84384  1.759     0.0              Mn +4.60,+4.59,+4.59,+4.59,-4.60,-4.59,-4.59,-4.59

The lowest order's own cell after that relaxation, and its moments over 0.3 μB, polymorph S11
a =  -4.4810  -0.0030   0.0002  (Å; length 4.481)
b =  -0.2016  22.7106   0.0334  (Å; length 22.712)
c =   0.2135  -6.1526 -34.4647  (Å; length 35.010)
element  fractional position   moment (μB)
Mn       0.8613 0.6276 0.2539  +4.63
Mn       0.3436 0.6361 0.1541  +4.62
Mn       0.8397 0.1315 0.7539  +4.62
Mn       0.3369 0.1389 0.6548  +4.61
Mn       0.8613 0.1276 0.2539  -4.63
Mn       0.3436 0.1361 0.1541  -4.62
Mn       0.8397 0.6315 0.7539  -4.62
Mn       0.3369 0.6389 0.6548  -4.61

### Limits

An order is the lowest only among the collinear ones that were tried, and on the one state of the open shells that they started from. Any temperature is for classical spins with fitted couplings. For an open f shell that isn't half filled, those leave out the shell's large anisotropy, and the temperature is no prediction.

## Charges and bonding of SrMnAg2I8 in polymorph S11

It is one ordered structure, in space group P1.

Bader's analysis divides space at the surfaces across which the electron density has no gradient, so that each nucleus has a basin. The basins were found in the density of all electrons, rebuilt from the projector-augmented waves, with the weights of Yu and Trinkle in critic2. The smooth valence density was then added up in them, since a grid can't resolve the cusps at the nuclei.

The cell has 48 atoms, and these vectors in Å, which fix the axes x, y and z and all fractional coordinates: a₁ = (4.4812, 0.0000, 0.0000); a₂ = (-0.1082, 11.2110, 0.0000); a₃ = (-0.1078, -5.1865, 34.4321). The density is that of r²SCAN+rVV10 in VASP at 600 eV, on a 5×2×1 mesh of k-points, and is tabulated on a grid of 80×192×600 points. A Hubbard U − J of 1.8 eV on the d shell of Mn is added, as calculated in VASP for this composition, chosen within the range tried to match HSE06's moment, and the structure is kept as it was relaxed, without a U and with the relaxation's own spins. The spins are in the lowest collinear order that was found for a cell of 48 atoms, with all parallel.

```
       N       E                     dE             d eps       ncg     rms          rms(c)
DAV:   1     0.650433336594E+04    0.65043E+04   -0.22653E+05  8220   0.166E+03
DAV:   2     0.132967720363E+03   -0.63714E+04   -0.60634E+04 11040   0.784E+02
DAV:   3    -0.106107567147E+04   -0.11940E+04   -0.11195E+04 14235   0.353E+02
DAV:   4    -0.124100477746E+04   -0.17993E+03   -0.16541E+03 14040   0.127E+02
DAV:   5    -0.127194597190E+04   -0.30941E+02   -0.29099E+02 14325   0.663E+01
DAV:   6    -0.127859055176E+04   -0.66446E+01   -0.64150E+01 14280   0.236E+01    0.577E+01
DAV:   7    -0.110459647790E+04    0.17399E+03   -0.28384E+02 12300   0.101E+02    0.514E+01
DAV:   8    -0.109942677498E+04    0.51697E+01   -0.13608E+02 13335   0.116E+02    0.353E+01
DAV:   9    -0.110190462909E+04   -0.24779E+01   -0.13088E+01 13230   0.155E+01    0.283E+01
DAV:  10    -0.110486262025E+04   -0.29580E+01   -0.51595E+00 12705   0.241E+01    0.175E+01
DAV:  11    -0.110454862825E+04    0.31399E+00   -0.10652E+01 12690   0.434E+01    0.973E+00
DAV:  12    -0.110541318457E+04   -0.86456E+00   -0.37957E+00 13035   0.104E+01    0.730E+00
DAV:  13    -0.110544164971E+04   -0.28465E-01   -0.23243E-01 14295   0.222E+00    0.700E+00
DAV:  14    -0.110551504491E+04   -0.73395E-01   -0.45023E-02 12735   0.251E+00    0.575E+00
DAV:  15    -0.110558670325E+04   -0.71658E-01   -0.35767E-01 12405   0.592E+00    0.181E+00
DAV:  16    -0.110558648118E+04    0.22206E-03   -0.81525E-02 13605   0.244E+00    0.136E+00
DAV:  17    -0.110558021752E+04    0.62637E-02   -0.18525E-02 13410   0.986E-01    0.112E+00
DAV:  18    -0.110557655774E+04    0.36598E-02   -0.83148E-03 13425   0.108E+00    0.811E-01
DAV:  19    -0.110556972074E+04    0.68370E-02   -0.14583E-02 12195   0.200E+00    0.353E-01
DAV:  20    -0.110556882980E+04    0.89094E-03   -0.20675E-02 13590   0.835E-01    0.323E-01
DAV:  21    -0.110556793189E+04    0.89791E-03   -0.22555E-03 13245   0.256E-01    0.305E-01
DAV:  22    -0.110556785405E+04    0.77839E-04   -0.51897E-04 13215   0.147E-01    0.248E-01
DAV:  23    -0.110556764513E+04    0.20891E-03   -0.63228E-04 11685   0.330E-01    0.165E-01
DAV:  24    -0.110556754240E+04    0.10273E-03   -0.93048E-04 13155   0.152E-01    0.706E-02
DAV:  25    -0.110556755578E+04   -0.13372E-04   -0.21720E-04 11535   0.483E-02    0.518E-02
DAV:  26    -0.110556752980E+04    0.25980E-04   -0.24285E-05  6360   0.425E-02    0.317E-02
DAV:  27    -0.110556755527E+04   -0.25478E-04   -0.30381E-05  6015   0.571E-02    0.228E-02
DAV:  28    -0.110556755449E+04    0.78567E-06   -0.22986E-05  5340   0.542E-02
   1 F= -.11055676E+04 E0= -.11055676E+04  d E =-.241035E-19  mag=    20.0015
```

This is critic2's table, with the atoms in order of atomic number. Volumes are in bohr³, each of 0.14818 Å³. The last column has the valence electrons in each basin, and the columns cp, ncp and mult, which label the sites, aren't used. Nor are Pop and Lap, the sums of the whole density and its Laplacian, which the cusps spoil.

```
* Integrated atomic properties
# Integrable properties 1 to 4
# Id   cp   ncp   Name  Z   mult     Volume            Pop             Lap          electrons
  1    1    1      Mn   25  --   9.43622377E+01  2.28814896E+01  2.91167994E-01  1.37854433E+01
  2    2    2      Mn   25  --   9.40486737E+01  2.30908127E+01  1.10232145E-01  1.37906166E+01
  3    3    3      Mn   25  --   9.39833378E+01  2.28431813E+01 -4.00523518E-01  1.37900395E+01
  4    4    4      Mn   25  --   9.39921090E+01  2.32575185E+01 -9.12162814E-02  1.37911796E+01
  5    5    5      Sr   38  --   1.39260493E+02  3.56490319E+01  1.20094726E+00  8.45470877E+00
  6    6    6      Sr   38  --   1.37681256E+02  3.50012861E+01 -6.88949358E-02  8.45908510E+00
  7    7    7      Sr   38  --   1.37859756E+02  3.71063916E+01 -1.50150516E+00  8.45803859E+00
  8    8    8      Sr   38  --   1.37980847E+02  3.52712566E+01 -5.45797569E-01  8.45743366E+00
  9    9    9      Ag   47  --   1.61556545E+02  4.50380332E+01 -5.34369406E-01  1.86586486E+01
  10   10   10     Ag   47  --   1.59187933E+02  4.52195315E+01  1.58022211E-01  1.86493620E+01
  11   11   11     Ag   47  --   1.57380122E+02  4.55962774E+01  8.28900263E-02  1.86761050E+01
  12   12   12     Ag   47  --   1.53211235E+02  4.51627414E+01  9.49388053E-02  1.86540718E+01
  13   13   13     Ag   47  --   1.64409907E+02  4.50617027E+01 -4.76102596E-01  1.86508547E+01
  14   14   14     Ag   47  --   1.63557677E+02  4.54778676E+01  3.11510406E-01  1.86459478E+01
  15   15   15     Ag   47  --   1.52841476E+02  4.53646282E+01  1.50788065E-02  1.86466906E+01
  16   16   16     Ag   47  --   1.52896306E+02  4.52686602E+01 -2.36184547E-01  1.86484834E+01
  17   17   17     I    53  --   3.08134683E+02  5.19376001E+01 -2.09330418E-01  7.61933716E+00
  18   18   18     I    53  --   3.01401242E+02  5.21896411E+01  1.01655900E-01  7.64431642E+00
  19   19   19     I    53  --   3.08388014E+02  5.13245974E+01  2.39653797E-02  7.00946469E+00
  20   20   20     I    53  --   2.98235148E+02  5.22260640E+01  4.29870559E-01  7.63555473E+00
  21   21   21     I    53  --   3.30634671E+02  5.18414694E+01 -2.99765894E-01  7.69375923E+00
  22   22   22     I    53  --   3.05051764E+02  5.18833204E+01 -1.49338780E+00  7.57843262E+00
  23   23   23     I    53  --   2.84109992E+02  5.12279939E+01  5.94080611E-02  7.02744283E+00
  24   24   24     I    53  --   2.90974245E+02  5.18220402E+01 -1.51069601E-01  7.56236031E+00
  25   25   25     I    53  --   3.06064720E+02  5.32619843E+01 -7.70363529E-02  7.60354505E+00
  26   26   26     I    53  --   3.01725393E+02  5.18626131E+01 -4.97285059E-01  7.60637120E+00
  27   27   27     I    53  --   2.80749832E+02  5.16184944E+01  2.11289061E-01  7.08443205E+00
  28   28   28     I    53  --   2.93697228E+02  5.16799190E+01  5.37190719E-01  7.33306418E+00
  29   29   29     I    53  --   2.91570718E+02  5.20931035E+01  1.05671734E-01  7.59257528E+00
  30   30   30     I    53  --   3.21395214E+02  5.20238462E+01  5.81392470E-02  7.68887406E+00
  31   31   31     I    53  --   2.77102488E+02  5.20305668E+01  1.83039724E-01  7.23004270E+00
  32   32   32     I    53  --   2.64169893E+02  5.11478863E+01  9.19350160E-02  6.96728922E+00
  33   33   33     I    53  --   3.11041589E+02  5.20518835E+01 -7.24258071E-02  7.62321880E+00
  34   34   34     I    53  --   2.95153635E+02  5.21388654E+01  6.84153408E-01  7.61911643E+00
  35   35   35     I    53  --   2.93363373E+02  5.20258695E+01 -4.54138124E-02  7.07194657E+00
  36   36   36     I    53  --   2.94887992E+02  5.18669354E+01 -5.15741729E-01  7.61643533E+00
  37   37   37     I    53  --   3.21447647E+02  5.21798642E+01 -4.65484779E-01  7.68871287E+00
  38   38   38     I    53  --   2.94283829E+02  5.94193605E+01  2.26559145E+00  7.59716075E+00
  39   39   39     I    53  --   2.64588966E+02  5.12050714E+01  1.82506992E-01  6.98849355E+00
  40   40   40     I    53  --   3.06924092E+02  5.19133729E+01  2.30043056E-01  7.62090969E+00
  41   41   41     I    53  --   3.03588123E+02  5.18808030E+01 -3.21358157E-01  7.60475580E+00
  42   42   42     I    53  --   3.03987314E+02  5.22922936E+01  2.22186776E-04  7.60424875E+00
  43   43   43     I    53  --   2.92148275E+02  5.14030551E+01 -5.90469111E-01  7.12101815E+00
  44   44   44     I    53  --   2.80006062E+02  5.16834499E+01 -1.43054612E-01  7.27442579E+00
  45   45   45     I    53  --   2.90812910E+02  5.22781459E+01  6.40853051E-01  7.59626945E+00
  46   46   46     I    53  --   3.20499135E+02  5.31457116E+01 -3.03454444E-01  7.68695491E+00
  47   47   47     I    53  --   2.78791978E+02  5.17987234E+01  3.83205731E-01  7.23076803E+00
  48   48   48     I    53  --   2.64349109E+02  6.87080655E+01  5.86342665E-01  6.96199461E+00
------------------------------------------------------------------------------------------------
  Sum                            1.16734892E+04  2.28345302E+03 -5.49256196E-11  4.76000000E+02
```

critic2 took 22.8 s, reading the grids included, with 16 threads (AMD EPYC).

The basins hold 476.000 of the cell's 476 valence electrons, and fill 1729.83 of its 1729.83 Å³. An atom's charge is the valence count that the calculation gives it, less the electrons N in its basin. Its radius is that of a sphere of the basin's volume.

The moments are sums of VASP's spin density in soft-edged spheres round the atoms, as large as can be without overlapping (radii Mn 1.26 Å). They miss the spin between the spheres, so they can lie below VASP's projected moments.

| Site | Atoms | Fractional position | Valence | N | Charge (e) | Volume (Å³) | Radius (Å) | Moment in a sphere (μB) |
| --- | --- | --- | --- | --- | --- | --- | --- | --- |
| Sr1 | 1 | 0.638 0.883 0.620 | 10 | 8.455 | +1.545 | 20.64 | 1.70 | 0.00 |
| Sr2 | 1 | 0.129 0.253 0.968 | 10 | 8.459 | +1.541 | 20.40 | 1.70 | 0.00 |
| Sr3 | 1 | 0.634 0.375 0.125 | 10 | 8.458 | +1.542 | 20.43 | 1.70 | 0.00 |
| Sr4 | 1 | 0.133 0.759 0.467 | 10 | 8.457 | +1.543 | 20.45 | 1.70 | 0.00 |
| Mn1 | 1 | 0.134 0.003 0.746 | 15 | 13.785 | +1.215 | 13.98 | 1.49 | +4.60 |
| Mn2 | 1 | 0.656 0.115 0.846 | 15 | 13.791 | +1.209 | 13.94 | 1.49 | +4.59 |
| Mn3 | 1 | 0.156 0.513 0.246 | 15 | 13.790 | +1.210 | 13.93 | 1.49 | +4.60 |
| Mn4 | 1 | 0.659 0.623 0.345 | 15 | 13.791 | +1.209 | 13.93 | 1.49 | +4.59 |
| Ag1 | 1 | 0.122 0.216 0.556 | 19 | 18.659 | +0.341 | 23.94 | 1.79 | 0.00 |
| Ag2 | 1 | 0.481 0.432 0.539 | 19 | 18.649 | +0.351 | 23.59 | 1.78 | 0.00 |
| Ag3 | 1 | 0.611 0.616 0.673 | 19 | 18.676 | +0.324 | 23.32 | 1.77 | 0.00 |
| Ag4 | 1 | 0.865 0.513 0.895 | 19 | 18.654 | +0.346 | 22.70 | 1.76 | 0.00 |
| Ag5 | 1 | 0.004 0.694 0.057 | 19 | 18.651 | +0.349 | 24.36 | 1.80 | 0.00 |
| Ag6 | 1 | 0.458 0.938 0.040 | 19 | 18.646 | +0.354 | 24.24 | 1.80 | 0.00 |
| Ag7 | 1 | 0.391 0.109 0.196 | 19 | 18.647 | +0.353 | 22.65 | 1.76 | 0.00 |
| Ag8 | 1 | 0.859 0.021 0.392 | 19 | 18.648 | +0.352 | 22.66 | 1.76 | 0.00 |
| I1 | 1 | 0.628 0.467 0.965 | 7 | 7.619 | -0.619 | 45.66 | 2.22 | 0.00 |
| I2 | 1 | 0.140 0.967 0.558 | 7 | 7.644 | -0.644 | 44.66 | 2.20 | 0.00 |
| I3 | 1 | 0.121 0.517 0.768 | 7 | 7.010 | -0.010 | 45.70 | 2.22 | 0.00 |
| I4 | 1 | 0.629 0.671 0.531 | 7 | 7.636 | -0.636 | 44.19 | 2.19 | 0.00 |
| I5 | 1 | 0.143 0.066 0.671 | 7 | 7.694 | -0.694 | 49.00 | 2.27 | +0.02 |
| I6 | 1 | 0.632 0.830 0.727 | 7 | 7.578 | -0.578 | 45.20 | 2.21 | +0.03 |
| I7 | 1 | 0.856 0.415 0.698 | 7 | 7.027 | -0.027 | 42.10 | 2.16 | 0.00 |
| I8 | 1 | 0.137 0.659 0.624 | 7 | 7.562 | -0.562 | 43.12 | 2.18 | 0.00 |
| I9 | 1 | 0.634 0.176 0.770 | 7 | 7.604 | -0.604 | 45.35 | 2.21 | +0.05 |
| I10 | 1 | 0.134 0.944 0.823 | 7 | 7.606 | -0.606 | 44.71 | 2.20 | +0.05 |
| I11 | 1 | 0.539 0.631 0.841 | 7 | 7.084 | -0.084 | 41.60 | 2.15 | 0.00 |
| I12 | 1 | 0.626 0.315 0.602 | 7 | 7.333 | -0.333 | 43.52 | 2.18 | 0.00 |
| I13 | 1 | 0.139 0.292 0.868 | 7 | 7.593 | -0.593 | 43.21 | 2.18 | +0.03 |
| I14 | 1 | 0.632 0.058 0.921 | 7 | 7.689 | -0.689 | 47.63 | 2.25 | +0.01 |
| I15 | 1 | 0.986 0.822 0.993 | 7 | 7.230 | -0.230 | 41.06 | 2.14 | 0.00 |
| I16 | 1 | 0.242 0.727 0.913 | 7 | 6.967 | +0.033 | 39.15 | 2.11 | 0.00 |
| I17 | 1 | 0.634 0.972 0.463 | 7 | 7.623 | -0.623 | 46.09 | 2.22 | 0.00 |
| I18 | 1 | 0.134 0.456 0.060 | 7 | 7.619 | -0.619 | 43.74 | 2.19 | 0.00 |
| I19 | 1 | 0.067 0.011 0.258 | 7 | 7.072 | -0.072 | 43.47 | 2.18 | 0.00 |
| I20 | 1 | 0.628 0.170 0.032 | 7 | 7.616 | -0.616 | 43.70 | 2.19 | 0.00 |
| I21 | 1 | 0.142 0.572 0.171 | 7 | 7.689 | -0.689 | 47.63 | 2.25 | +0.01 |
| I22 | 1 | 0.639 0.338 0.225 | 7 | 7.597 | -0.597 | 43.61 | 2.18 | +0.03 |
| I23 | 1 | 0.784 0.909 0.187 | 7 | 6.989 | +0.011 | 39.21 | 2.11 | 0.00 |
| I24 | 1 | 0.128 0.160 0.128 | 7 | 7.621 | -0.621 | 45.48 | 2.21 | 0.00 |
| I25 | 1 | 0.642 0.685 0.270 | 7 | 7.605 | -0.605 | 44.99 | 2.21 | +0.05 |
| I26 | 1 | 0.137 0.451 0.322 | 7 | 7.604 | -0.604 | 45.05 | 2.21 | +0.05 |
| I27 | 1 | 0.530 0.129 0.336 | 7 | 7.121 | -0.121 | 43.29 | 2.18 | 0.00 |
| I28 | 1 | 0.529 0.807 0.102 | 7 | 7.274 | -0.274 | 41.49 | 2.15 | 0.00 |
| I29 | 1 | 0.141 0.798 0.367 | 7 | 7.596 | -0.596 | 43.09 | 2.17 | +0.03 |
| I30 | 1 | 0.635 0.564 0.420 | 7 | 7.687 | -0.687 | 47.49 | 2.25 | +0.01 |
| I31 | 1 | 0.005 0.327 0.489 | 7 | 7.231 | -0.231 | 41.31 | 2.14 | 0.00 |
| I32 | 1 | 0.250 0.230 0.408 | 7 | 6.962 | +0.038 | 39.17 | 2.11 | 0.00 |

For an error bar the charges were found again in r²SCAN+U with lighter settings: 500 eV, a 2×1×1 mesh, a grid of 64×160×480 points and no rVV10.

```
* Integrated atomic properties
# Integrable properties 1 to 4
# Id   cp   ncp   Name  Z   mult     Volume            Pop             Lap          electrons
  1    1    1      Mn   25  --   9.36670899E+01  2.26737196E+01  1.21838102E+00  1.37691333E+01
  2    2    2      Mn   25  --   9.34231835E+01  2.36928742E+01 -5.32087765E-01  1.37748930E+01
  3    3    3      Mn   25  --   9.33420381E+01  2.88861957E+01 -2.24578497E-01  1.37741419E+01
  4    4    4      Mn   25  --   9.33622853E+01  2.29156538E+01 -3.40127022E-01  1.37753926E+01
  5    5    5      Sr   38  --   1.39161332E+02  3.51460259E+01  4.71624731E-01  8.44882872E+00
  6    6    6      Sr   38  --   1.37512499E+02  3.48234016E+01  6.13379869E-02  8.45197170E+00
  7    7    7      Sr   38  --   1.37708957E+02  3.53697099E+01  4.34164710E+00  8.45115778E+00
  8    8    8      Sr   38  --   1.37819522E+02  3.48432154E+01  1.89627618E+00  8.45040072E+00
  9    9    9      Ag   47  --   1.61402149E+02  4.53684621E+01 -1.03356571E+00  1.86480864E+01
  10   10   10     Ag   47  --   1.59214226E+02  4.50450044E+01  1.17576989E+00  1.86423693E+01
  11   11   11     Ag   47  --   1.57384201E+02  4.54202945E+01 -4.59416554E-01  1.86666595E+01
  12   12   12     Ag   47  --   1.53537104E+02  4.51099234E+01  8.51332384E-02  1.86513755E+01
  13   13   13     Ag   47  --   1.64344693E+02  4.49659874E+01  8.68827079E-02  1.86412296E+01
  14   14   14     Ag   47  --   1.63547298E+02  4.51104387E+01  4.66928062E-01  1.86377323E+01
  15   15   15     Ag   47  --   1.53202020E+02  4.58371701E+01 -1.90641873E-02  1.86446340E+01
  16   16   16     Ag   47  --   1.53190587E+02  4.50963184E+01 -6.77018030E-02  1.86457266E+01
  17   17   17     I    53  --   3.08046012E+02  5.14389598E+01  4.88122718E-01  7.62131689E+00
  18   18   18     I    53  --   3.01312520E+02  5.31013529E+01  8.75191756E-01  7.64616416E+00
  19   19   19     I    53  --   3.08438909E+02  5.05134087E+01  1.31948170E-01  7.01075141E+00
  20   20   20     I    53  --   2.98167264E+02  5.23979204E+01 -5.96965474E-01  7.63558260E+00
  21   21   21     I    53  --   3.30582278E+02  5.23782971E+01  3.51757384E-01  7.69521500E+00
  22   22   22     I    53  --   3.05330889E+02  5.22495073E+01  4.27011330E-01  7.58592172E+00
  23   23   23     I    53  --   2.83959188E+02  5.13235096E+01  9.96586792E-03  7.02753417E+00
  24   24   24     I    53  --   2.91315414E+02  5.11211134E+01 -1.90444237E-01  7.57368119E+00
  25   25   25     I    53  --   3.06344279E+02  5.13981734E+01 -3.01904538E-01  7.61078212E+00
  26   26   26     I    53  --   3.02016304E+02  5.24191665E+01 -7.09580505E-01  7.61343390E+00
  27   27   27     I    53  --   2.80599868E+02  5.08420099E+01 -4.97716211E-01  7.08659661E+00
  28   28   28     I    53  --   2.94053134E+02  5.28384579E+01 -2.44912108E-01  7.34760137E+00
  29   29   29     I    53  --   2.91920163E+02  5.18904746E+01 -2.41953317E-01  7.60229451E+00
  30   30   30     I    53  --   3.21375363E+02  5.20531598E+01  1.19357215E-01  7.69132719E+00
  31   31   31     I    53  --   2.77122597E+02  5.10553626E+01  1.85697755E-02  7.23749609E+00
  32   32   32     I    53  --   2.64231901E+02  5.11387232E+01 -3.56186759E-02  6.96646614E+00
  33   33   33     I    53  --   3.10982310E+02  5.08841053E+01 -2.68890956E-01  7.62474841E+00
  34   34   34     I    53  --   2.95115937E+02  5.25326217E+01 -6.99215413E-01  7.62255597E+00
  35   35   35     I    53  --   2.93144059E+02  5.18769803E+01  4.43799195E-01  7.07076797E+00
  36   36   36     I    53  --   2.94844211E+02  5.19635701E+01 -1.59312875E+00  7.61938750E+00
  37   37   37     I    53  --   3.21440531E+02  5.21682540E+01  1.41660299E+00  7.69079276E+00
  38   38   38     I    53  --   2.94614390E+02  7.12078836E+01 -3.29470265E+00  7.60586319E+00
  39   39   39     I    53  --   2.64637209E+02  5.15282836E+01 -2.59599555E+00  6.98892937E+00
  40   40   40     I    53  --   3.06894018E+02  5.19351138E+01  6.40347499E-02  7.62356948E+00
  41   41   41     I    53  --   3.03830901E+02  5.15301408E+01  2.19225261E+00  7.61171660E+00
  42   42   42     I    53  --   3.04238979E+02  5.19998831E+01  1.38060546E-01  7.61103374E+00
  43   43   43     I    53  --   2.92033015E+02  5.19202725E+01 -1.48591183E+00  7.12347297E+00
  44   44   44     I    53  --   2.80195482E+02  6.20485455E+01  9.37415549E-01  7.28541139E+00
  45   45   45     I    53  --   2.91203340E+02  5.84103885E+01 -1.63733313E+00  7.60606581E+00
  46   46   46     I    53  --   3.20467972E+02  5.12876373E+01 -9.09824639E-02  7.68915947E+00
  47   47   47     I    53  --   2.78773510E+02  5.06912285E+01  1.31318084E-01  7.23805613E+00
  48   48   48     I    53  --   2.64438048E+02  6.03265274E+01 -3.87591509E-01  6.96257335E+00
------------------------------------------------------------------------------------------------
  Sum                            1.16734892E+04  2.30077543E+03  7.79232234E-12  4.76000002E+02
```

critic2 took 11.2 s, reading the grids included, with 16 threads (Intel(R) Xeon(R) Processor).

The error bar is the size of the change in each element's mean. It covers the settings, but neither the functional nor the choice of how to divide space.

| Element | First run (e) | Lighter settings (e) | ± |
| --- | --- | --- | --- |
| Sr | +1.543 | +1.549 | 0.007 |
| Mn | +1.211 | +1.227 | 0.016 |
| Ag | +0.346 | +0.353 | 0.007 |
| I | -0.431 | -0.435 | 0.004 |

Hirshfeld's rule divides space otherwise. It shares the density at each point among the atoms in proportion to their free, neutral densities, and usually gives smaller charges. Here it was applied to the smooth valence density of the first run.

```
* Integrated atomic properties
# Integrable properties 1 to 4
# Id   cp   ncp   Name  Z   mult     Volume            Pop             Lap          electrons
  1    1    1      Mn   25  --   1.70262920E+02  2.39231199E+01  1.18508850E+00  1.47792310E+01
  2    2    2      Mn   25  --   1.68345461E+02  2.41299563E+01  1.16887354E+00  1.47809341E+01
  3    3    3      Mn   25  --   1.68372258E+02  2.38826974E+01  1.17128098E+00  1.47808418E+01
  4    4    4      Mn   25  --   1.68086839E+02  2.42965198E+01  1.16600137E+00  1.47813254E+01
  5    5    5      Sr   38  --   2.75877528E+02  3.70085835E+01  2.37261853E+00  9.76144246E+00
  6    6    6      Sr   38  --   2.73173288E+02  3.63710422E+01  2.36791684E+00  9.77386039E+00
  7    7    7      Sr   38  --   2.73005355E+02  3.84756800E+01  2.36758579E+00  9.77265618E+00
  8    8    8      Sr   38  --   2.74197899E+02  3.66397469E+01  2.36113343E+00  9.77130485E+00
  9    9    9      Ag   47  --   1.85021639E+02  4.52575776E+01 -2.55679312E-01  1.88551519E+01
  10   10   10     Ag   47  --   1.81191651E+02  4.54377003E+01 -2.29094373E-01  1.88452851E+01
  11   11   11     Ag   47  --   1.79565520E+02  4.57963357E+01 -3.72646329E-01  1.88511644E+01
  12   12   12     Ag   47  --   1.75214158E+02  4.53910421E+01 -2.95781467E-01  1.88569806E+01
  13   13   13     Ag   47  --   1.87141202E+02  4.52821596E+01 -2.73889814E-01  1.88475511E+01
  14   14   14     Ag   47  --   1.86240681E+02  4.56975884E+01 -2.61210646E-01  1.88422613E+01
  15   15   15     Ag   47  --   1.75752406E+02  4.55987111E+01 -2.77201722E-01  1.88556955E+01
  16   16   16     Ag   47  --   1.75578357E+02  4.55022426E+01 -2.74831565E-01  1.88569280E+01
  17   17   17     I    53  --   2.62673544E+02  5.14712629E+01 -5.66962318E-01  7.17694634E+00
  18   18   18     I    53  --   2.49439536E+02  5.16529317E+01 -7.34686635E-01  7.13378964E+00
  19   19   19     I    53  --   3.02746550E+02  5.13294590E+01 -2.14203409E-02  7.01462986E+00
  20   20   20     I    53  --   2.47101832E+02  5.17021447E+01 -7.16143758E-01  7.13658836E+00
  21   21   21     I    53  --   2.75837619E+02  5.12668269E+01 -8.21121625E-01  7.14484345E+00
  22   22   22     I    53  --   2.63284020E+02  5.14056936E+01 -4.95542018E-01  7.12446380E+00
  23   23   23     I    53  --   2.80897340E+02  5.11743206E+01  1.07073521E-01  6.98138197E+00
  24   24   24     I    53  --   2.49380828E+02  5.13729874E+01 -4.50693738E-01  7.13859564E+00
  25   25   25     I    53  --   2.69886853E+02  5.27432471E+01 -5.87677120E-01  7.10841188E+00
  26   26   26     I    53  --   2.66117783E+02  5.13422531E+01 -5.90599223E-01  7.10986291E+00
  27   27   27     I    53  --   2.74412095E+02  5.15217728E+01  1.77120886E-02  6.99382634E+00
  28   28   28     I    53  --   2.68378379E+02  5.14611546E+01  9.33094963E-02  7.13216069E+00
  29   29   29     I    53  --   2.50347209E+02  5.15983240E+01 -5.39674011E-01  7.12227306E+00
  30   30   30     I    53  --   2.68904412E+02  5.14580193E+01 -8.00206443E-01  7.14877518E+00
  31   31   31     I    53  --   2.58195514E+02  5.18433689E+01  8.41813885E-02  7.05798481E+00
  32   32   32     I    53  --   2.62663238E+02  5.11458923E+01  8.79510215E-02  6.97101523E+00
  33   33   33     I    53  --   2.64985679E+02  5.15837350E+01 -5.75832980E-01  7.17876561E+00
  34   34   34     I    53  --   2.45971089E+02  5.16240999E+01 -6.78839043E-01  7.13036482E+00
  35   35   35     I    53  --   2.85665872E+02  5.19594673E+01  1.38079710E-02  7.01051886E+00
  36   36   36     I    53  --   2.45601928E+02  5.13549699E+01 -6.75628335E-01  7.13030663E+00
  37   37   37     I    53  --   2.68925314E+02  5.16129364E+01 -8.00856034E-01  7.14748200E+00
  38   38   38     I    53  --   2.52378907E+02  5.89189574E+01 -5.55918965E-01  7.12145732E+00
  39   39   39     I    53  --   2.62769587E+02  5.11805749E+01  1.02343047E-01  6.97103163E+00
  40   40   40     I    53  --   2.61146119E+02  5.14441061E+01 -5.74834238E-01  7.17526081E+00
  41   41   41     I    53  --   2.67624993E+02  5.13597261E+01 -5.87290858E-01  7.10778747E+00
  42   42   42     I    53  --   2.68121794E+02  5.17710525E+01 -5.87165041E-01  7.10711040E+00
  43   43   43     I    53  --   2.83057342E+02  5.13011007E+01  6.34605951E-03  7.02519957E+00
  44   44   44     I    53  --   2.59143576E+02  5.14807349E+01  1.08521416E-01  7.08873900E+00
  45   45   45     I    53  --   2.49568186E+02  5.17794918E+01 -5.49359957E-01  7.12222944E+00
  46   46   46     I    53  --   2.68529014E+02  5.25798784E+01 -7.98077518E-01  7.14696416E+00
  47   47   47     I    53  --   2.59772607E+02  5.16136435E+01  7.61664305E-02  7.06055097E+00
  48   48   48     I    53  --   2.62933262E+02  6.87081840E+01  9.09540176E-02  6.96806841E+00
------------------------------------------------------------------------------------------------
  Sum                            1.16734892E+04  2.28345302E+03 -2.57316307E-10  4.76000000E+02
```

critic2 took 26.4 s, reading the grids included, with 16 threads (AMD EPYC).

| Element | Valence | Mean N | Hirshfeld charge (e) | Bader charge (e) |
| --- | --- | --- | --- | --- |
| Sr | 10 | 9.770 | +0.230 | +1.543 |
| Mn | 15 | 14.781 | +0.219 | +1.211 |
| Ag | 19 | 18.851 | +0.149 | +0.346 |
| I | 7 | 7.093 | -0.093 | -0.431 |

The nominal charges are oxidation states that were assumed with the composition, and not calculated, so they need not be this structure's. Against them the mean Bader charges are Sr +1.54 for +2 (77%), Mn +1.21 for +4 (30%), Ag +0.35 for +1 (35%) and I -0.43 for -1 (43%).

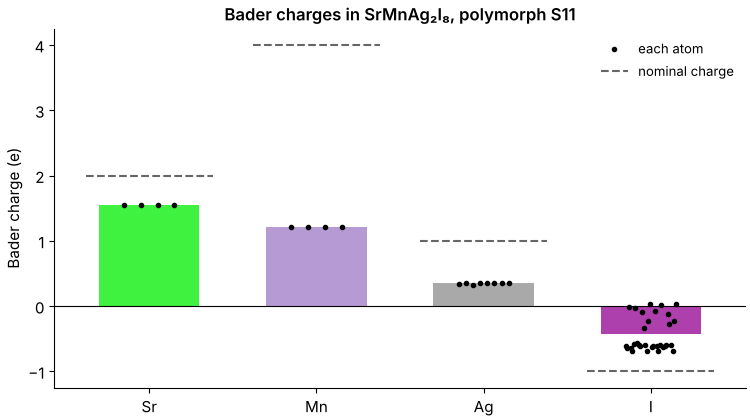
The Bader charge of each atom (dots) and each element's mean (bars), with the assumed nominal charges (dashed).

Neighbours are pairs with no third atom in the sphere that they span, and within 1.2 times either atom's nearest distance, with each distance scaled by the two covalent radii. A contact with under a fifth of the density of the densest one between the same elements is left out, as is one whose line dips twice. Along each pair's straight line the density of all electrons was interpolated, and its least value found. That lies close to the bond critical point of an unbent bond. It is low where closed shells touch, and higher where electrons are shared. Its place divides the distance into two radii.

| Pair | Distance (Å) | In the cell | Least density (e/Å³) | First radius (Å) | Second radius (Å) |
| --- | --- | --- | --- | --- | --- |
| I3–I7 | 2.792 | 1 | 0.443 | 1.37 | 1.42 |
| I19–I23 | 2.851 | 1 | 0.403 | 1.43 | 1.43 |
| I27–I32 | 2.904 | 1 | 0.365 | 1.48 | 1.42 |
| I11–I16 | 2.908 | 1 | 0.363 | 1.48 | 1.42 |
| I31–I32 | 3.056 | 1 | 0.273 | 1.56 | 1.50 |
| I15–I16 | 3.060 | 1 | 0.271 | 1.56 | 1.50 |
| I23–I28 | 3.209 | 1 | 0.204 | 1.57 | 1.64 |
| I11–I3 | 3.254 | 1 | 0.186 | 1.69 | 1.56 |
| Ag6–I20 | 2.751 | 1 | 0.352 | 1.29 | 1.46 |
| Ag5–I18 | 2.753 | 1 | 0.351 | 1.29 | 1.46 |
| Ag3–I7 | 2.761 | 1 | 0.350 | 1.27 | 1.49 |
| Ag4–I1 | 2.783 | 1 | 0.333 | 1.31 | 1.47 |
| Ag7–I24 | 2.795 | 1 | 0.325 | 1.29 | 1.51 |
| Ag8–I17 | 2.796 | 1 | 0.325 | 1.29 | 1.51 |
| Ag2–I4 | 2.802 | 1 | 0.320 | 1.29 | 1.51 |
| Ag3–I8 | 2.804 | 1 | 0.318 | 1.29 | 1.51 |
| Ag6–I28 | 2.806 | 1 | 0.319 | 1.32 | 1.49 |
| Ag1–I2 | 2.809 | 1 | 0.315 | 1.29 | 1.52 |
| Ag2–I12 | 2.813 | 1 | 0.316 | 1.32 | 1.49 |
| Ag4–I13 | 2.816 | 1 | 0.306 | 1.32 | 1.49 |
| Ag3–I6 | 2.822 | 1 | 0.304 | 1.33 | 1.50 |
| Ag7–I22 | 2.831 | 1 | 0.298 | 1.33 | 1.50 |
| Ag8–I29 | 2.836 | 1 | 0.295 | 1.33 | 1.50 |
| Ag5–I28 | 2.838 | 1 | 0.302 | 1.31 | 1.53 |
| Ag7–I23 | 2.845 | 1 | 0.300 | 1.31 | 1.54 |
| Ag5–I15 | 2.849 | 1 | 0.293 | 1.31 | 1.54 |
| Ag6–I15 | 2.862 | 1 | 0.288 | 1.32 | 1.55 |
| Ag1–I31 | 2.863 | 1 | 0.286 | 1.35 | 1.52 |
| Ag4–I11 | 2.868 | 1 | 0.285 | 1.32 | 1.55 |
| Ag8–I27 | 2.868 | 1 | 0.285 | 1.32 | 1.55 |
| Ag2–I31 | 2.879 | 1 | 0.280 | 1.32 | 1.55 |
| Ag1–I12 | 2.880 | 1 | 0.279 | 1.32 | 1.56 |
| Ag1–I12 | 2.883 | 1 | 0.276 | 1.33 | 1.56 |
| Ag8–I32 | 2.896 | 1 | 0.273 | 1.33 | 1.56 |
| Ag4–I16 | 2.903 | 1 | 0.270 | 1.34 | 1.57 |
| Ag7–I19 | 2.946 | 1 | 0.246 | 1.36 | 1.59 |
| Ag3–I8 | 2.985 | 1 | 0.227 | 1.37 | 1.61 |
| Ag5–I28 | 2.988 | 1 | 0.225 | 1.40 | 1.58 |
| Ag2–I31 | 3.063 | 1 | 0.193 | 1.44 | 1.62 |
| Ag6–I15 | 3.080 | 1 | 0.187 | 1.45 | 1.63 |
| Mn4–I30 | 2.777 | 1 | 0.296 | 1.17 | 1.61 |
| Mn3–I21 | 2.782 | 1 | 0.293 | 1.17 | 1.61 |
| Mn2–I14 | 2.783 | 1 | 0.293 | 1.17 | 1.61 |
| Mn1–I5 | 2.803 | 1 | 0.282 | 1.18 | 1.63 |
| Mn2–I9 | 2.815 | 1 | 0.278 | 1.18 | 1.63 |
| Mn3–I26 | 2.820 | 1 | 0.275 | 1.18 | 1.64 |
| Mn4–I25 | 2.820 | 1 | 0.274 | 1.18 | 1.64 |
| Mn1–I10 | 2.846 | 1 | 0.262 | 1.20 | 1.65 |
| Mn2–I10 | 2.919 | 1 | 0.228 | 1.23 | 1.69 |
| Mn3–I25 | 2.927 | 1 | 0.225 | 1.23 | 1.70 |
| Mn4–I29 | 2.930 | 1 | 0.223 | 1.23 | 1.70 |
| Mn4–I26 | 2.930 | 1 | 0.223 | 1.23 | 1.70 |
| Mn2–I13 | 2.946 | 1 | 0.217 | 1.24 | 1.71 |
| Mn1–I6 | 2.962 | 1 | 0.208 | 1.24 | 1.72 |
| Mn3–I22 | 2.962 | 1 | 0.210 | 1.24 | 1.72 |
| Mn1–I6 | 2.980 | 1 | 0.201 | 1.25 | 1.73 |
| Mn1–I9 | 2.988 | 1 | 0.202 | 1.25 | 1.73 |
| Mn1–I9 | 3.020 | 1 | 0.191 | 1.27 | 1.75 |
| Mn2–I10 | 3.036 | 1 | 0.185 | 1.28 | 1.76 |
| Mn3–I22 | 3.040 | 1 | 0.177 | 1.28 | 1.76 |
| Mn4–I26 | 3.047 | 1 | 0.181 | 1.28 | 1.77 |
| Mn3–I25 | 3.051 | 1 | 0.180 | 1.28 | 1.77 |
| Mn4–I29 | 3.081 | 1 | 0.164 | 1.32 | 1.76 |
| Mn2–I13 | 3.090 | 1 | 0.160 | 1.33 | 1.76 |
| Ag1–Ag2 | 3.026 | 1 | 0.155 | 1.51 | 1.51 |
| Sr2–I1 | 3.275 | 1 | 0.137 | 1.47 | 1.80 |
| Sr4–I17 | 3.278 | 1 | 0.137 | 1.48 | 1.80 |
| Sr3–I24 | 3.300 | 1 | 0.130 | 1.48 | 1.81 |
| Sr4–I17 | 3.305 | 1 | 0.133 | 1.49 | 1.82 |
| Sr3–I24 | 3.310 | 1 | 0.131 | 1.49 | 1.82 |
| Sr2–I1 | 3.312 | 1 | 0.130 | 1.49 | 1.82 |
| Sr1–I2 | 3.345 | 1 | 0.122 | 1.47 | 1.87 |
| Sr1–I2 | 3.351 | 1 | 0.121 | 1.47 | 1.88 |
| Sr2–I14 | 3.354 | 1 | 0.119 | 1.48 | 1.88 |
| Sr1–I5 | 3.357 | 1 | 0.119 | 1.48 | 1.88 |
| Sr4–I30 | 3.358 | 1 | 0.118 | 1.48 | 1.88 |
| Sr1–I5 | 3.361 | 1 | 0.118 | 1.48 | 1.88 |
| Sr1–I8 | 3.372 | 1 | 0.114 | 1.52 | 1.85 |
| Sr3–I21 | 3.378 | 1 | 0.114 | 1.49 | 1.89 |
| Sr3–I21 | 3.389 | 1 | 0.111 | 1.49 | 1.90 |
| Sr3–I18 | 3.391 | 1 | 0.111 | 1.49 | 1.90 |
| Sr2–I20 | 3.392 | 1 | 0.111 | 1.49 | 1.90 |
| Sr3–I18 | 3.392 | 1 | 0.109 | 1.49 | 1.90 |
| Sr1–I8 | 3.396 | 1 | 0.106 | 1.53 | 1.87 |
| Sr2–I20 | 3.400 | 1 | 0.107 | 1.50 | 1.90 |
| Sr4–I30 | 3.406 | 1 | 0.107 | 1.50 | 1.91 |
| Sr2–I14 | 3.407 | 1 | 0.107 | 1.50 | 1.91 |
| Sr4–I4 | 3.407 | 1 | 0.107 | 1.50 | 1.91 |
| Sr4–I4 | 3.424 | 1 | 0.102 | 1.51 | 1.92 |
| Sr3–I22 | 3.572 | 1 | 0.077 | 1.57 | 2.00 |
| Sr2–I13 | 3.588 | 1 | 0.074 | 1.58 | 2.01 |
| Sr4–I29 | 3.588 | 1 | 0.074 | 1.58 | 2.01 |
| Sr1–I4 | 3.609 | 1 | 0.071 | 1.59 | 2.02 |
| Sr4–I2 | 3.640 | 1 | 0.065 | 1.60 | 2.04 |
| Sr2–I18 | 3.651 | 1 | 0.064 | 1.61 | 2.04 |
| Sr3–I20 | 3.667 | 1 | 0.062 | 1.61 | 2.05 |
| Sr1–I6 | 3.847 | 1 | 0.046 | 1.69 | 2.15 |
| Sr1–Ag3 | 3.737 | 1 | 0.046 | 1.72 | 2.02 |
| Sr1–Sr1 | 4.481 | 1 | 0.032 | 2.24 | 2.24 |
| Sr2–Sr2 | 4.481 | 1 | 0.033 | 2.24 | 2.24 |
| Sr3–Sr3 | 4.481 | 1 | 0.032 | 2.24 | 2.24 |
| Sr4–Sr4 | 4.481 | 1 | 0.033 | 2.24 | 2.24 |

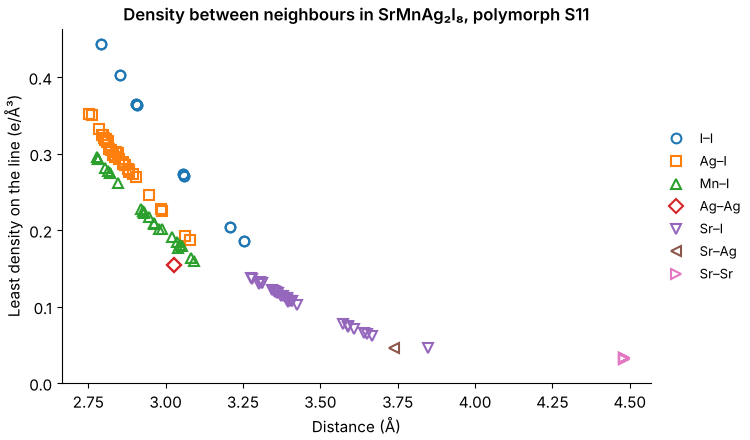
The least electron density on the straight line between each pair of neighbours, against their distance.

This is the density in e/Å³ along the densest contact of each pair of elements, against the share of the way from the first atom to the second.

| Share | I–I, 2.79 Å | Ag–I, 2.75 Å | Mn–I, 2.78 Å | Ag–Ag, 3.03 Å | Sr–I, 3.27 Å | Sr–Ag, 3.74 Å | Sr–Sr, 4.48 Å |
| --- | --- | --- | --- | --- | --- | --- | --- |
| 0.15 | 22.9 | 16.3 | 13 | 13.7 | 5.28 | 3.71 | 2.44 |
| 0.20 | 7.26 | 8.56 | 5.19 | 6.15 | 2.61 | 1.81 | 0.924 |
| 0.25 | 2.39 | 3.65 | 1.93 | 2.4 | 1.34 | 0.77 | 0.298 |
| 0.30 | 1.12 | 1.55 | 0.785 | 0.988 | 0.623 | 0.299 | 0.101 |
| 0.35 | 0.717 | 0.743 | 0.41 | 0.461 | 0.291 | 0.12 | 0.0476 |
| 0.40 | 0.543 | 0.443 | 0.305 | 0.257 | 0.165 | 0.0607 | 0.0353 |
| 0.45 | 0.463 | 0.356 | 0.304 | 0.177 | 0.137 | 0.0461 | 0.033 |
| 0.50 | 0.443 | 0.369 | 0.355 | 0.155 | 0.162 | 0.0496 | 0.0328 |
| 0.55 | 0.473 | 0.447 | 0.45 | 0.177 | 0.227 | 0.0649 | 0.033 |
| 0.60 | 0.564 | 0.59 | 0.601 | 0.257 | 0.336 | 0.0972 | 0.0353 |
| 0.65 | 0.745 | 0.824 | 0.83 | 0.459 | 0.507 | 0.169 | 0.0476 |
| 0.70 | 1.15 | 1.28 | 1.26 | 0.983 | 0.777 | 0.343 | 0.101 |
| 0.75 | 2.4 | 2.63 | 2.53 | 2.39 | 1.32 | 0.855 | 0.298 |
| 0.80 | 7.26 | 7.78 | 7.45 | 6.14 | 3.33 | 2.54 | 0.924 |
| 0.85 | 22.9 | 23.9 | 23.3 | 13.7 | 12.9 | 7.99 | 2.44 |

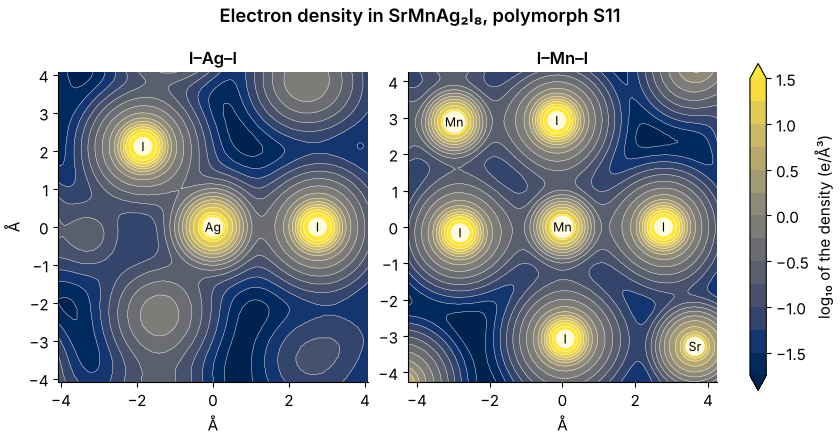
The density of all electrons in planes through I–Ag–I and I–Mn–I, with contours a quarter of a decade apart. Atoms within 0.35 Å of a plane are labelled.

The electron localisation function, ELF, is near 1 where electrons pair, 0.5 in a uniform gas, and near 0 between closed shells. It was found from the smooth valence orbitals, as the mean of the two spins', on a grid of 28×70×210 points, so it is only qualitative near a nucleus, and means nothing inside the cores. These are its values along the same lines.

| Share | I–I | Ag–I | Mn–I | Ag–Ag | Sr–I | Sr–Ag | Sr–Sr |
| --- | --- | --- | --- | --- | --- | --- | --- |
| 0.25 | 0.66 | 0.55 | 0.49 | 0.51 | 0.86 | 0.82 | 0.52 |
| 0.30 | 0.68 | 0.39 | 0.22 | 0.36 | 0.72 | 0.54 | 0.10 |
| 0.35 | 0.69 | 0.23 | 0.13 | 0.23 | 0.34 | 0.14 | 0.02 |
| 0.40 | 0.68 | 0.15 | 0.23 | 0.16 | 0.10 | 0.03 | 0.02 |
| 0.45 | 0.66 | 0.20 | 0.45 | 0.12 | 0.11 | 0.03 | 0.03 |
| 0.50 | 0.66 | 0.41 | 0.67 | 0.11 | 0.37 | 0.06 | 0.04 |
| 0.55 | 0.69 | 0.67 | 0.81 | 0.12 | 0.72 | 0.11 | 0.03 |
| 0.60 | 0.73 | 0.82 | 0.87 | 0.16 | 0.84 | 0.15 | 0.02 |
| 0.65 | 0.74 | 0.85 | 0.88 | 0.23 | 0.88 | 0.18 | 0.02 |
| 0.70 | 0.74 | 0.85 | 0.86 | 0.35 | 0.89 | 0.24 | 0.09 |
| 0.75 | 0.70 | 0.82 | 0.83 | 0.50 | 0.87 | 0.35 | 0.52 |

| Pair | Mean ELF where the density is least |
| --- | --- |
| I–I | 0.49 |
| Ag–I | 0.21 |
| Mn–I | 0.29 |
| Ag–Ag | 0.11 |
| Sr–I | 0.08 |
| Sr–Ag | 0.03 |
| Sr–Sr | 0.04 |

Its maxima above 0.6 that lie over 0.45 Å from every nucleus mark bonding pairs, lone pairs, or the closed outer shell of an anion or a cation. One this close to a heavy atom can lie inside its core. In a void with almost no density the function is unreliable. Those over 0.5 Å beyond the nearest atom's covalent radius aren't listed. This is the highest beside each site.

| Nearest site | ELF | Fractional position | Distance (Å) | Next nearest | Its distance (Å) |
| --- | --- | --- | --- | --- | --- |
| I16 | 0.94 | 0.143 0.786 0.900 | 0.96 | I11 | 3.07 |
| I32 | 0.94 | 0.143 0.286 0.395 | 0.96 | I27 | 3.06 |
| I23 | 0.94 | 0.679 0.843 0.195 | 0.95 | I19 | 3.17 |
| I7 | 0.94 | 0.036 0.414 0.681 | 0.99 | Ag3 | 3.01 |
| I3 | 0.94 | 0.179 0.443 0.776 | 0.96 | I7 | 3.07 |
| I19 | 0.93 | 0.179 0.943 0.262 | 0.94 | I23 | 3.11 |
| I11 | 0.93 | 0.643 0.700 0.833 | 0.97 | I16 | 3.28 |
| I27 | 0.93 | 0.643 0.200 0.329 | 1.00 | I32 | 3.27 |
| I8 | 0.92 | 0.143 0.600 0.600 | 0.99 | Ag2 | 3.05 |
| I25 | 0.91 | 0.643 0.771 0.267 | 0.99 | I19 | 3.32 |
| I10 | 0.91 | 0.107 0.857 0.824 | 0.99 | I11 | 3.33 |
| I6 | 0.91 | 0.643 0.786 0.748 | 0.94 | Ag3 | 2.99 |
| I9 | 0.91 | 0.643 0.257 0.767 | 0.93 | I7 | 3.33 |
| I26 | 0.91 | 0.107 0.371 0.329 | 0.96 | I27 | 3.37 |
| I20 | 0.91 | 0.607 0.229 0.057 | 1.01 | Sr3 | 2.66 |
| I31 | 0.91 | 0.000 0.414 0.486 | 1.00 | Ag2 | 2.82 |
| I18 | 0.91 | 0.143 0.400 0.033 | 1.05 | Sr2 | 2.61 |
| I17 | 0.91 | 0.643 0.043 0.486 | 1.03 | Ag8 | 3.37 |
| I1 | 0.91 | 0.643 0.543 0.986 | 1.03 | Ag5 | 3.22 |
| I2 | 0.91 | 0.143 0.914 0.533 | 0.96 | Sr4 | 2.68 |
| I24 | 0.91 | 0.107 0.086 0.110 | 0.97 | Ag6 | 3.15 |
| I15 | 0.91 | 0.929 0.900 0.986 | 0.97 | Ag6 | 2.84 |
| I4 | 0.91 | 0.643 0.729 0.557 | 1.03 | Sr1 | 2.58 |
| I5 | 0.91 | 0.143 0.157 0.671 | 1.02 | I7 | 3.19 |
| I21 | 0.91 | 0.143 0.657 0.171 | 0.96 | I23 | 3.24 |
| I14 | 0.91 | 0.643 0.971 0.919 | 0.96 | Mn2 | 3.22 |
| I29 | 0.91 | 0.143 0.786 0.395 | 1.03 | Sr4 | 2.56 |
| I30 | 0.91 | 0.643 0.471 0.419 | 1.03 | I32 | 3.19 |
| I13 | 0.91 | 0.143 0.271 0.895 | 1.03 | Sr2 | 2.57 |
| I22 | 0.91 | 0.643 0.343 0.195 | 1.04 | Sr3 | 2.54 |
| I28 | 0.90 | 0.429 0.743 0.110 | 0.91 | Ag5 | 2.62 |
| I12 | 0.90 | 0.536 0.243 0.610 | 0.97 | Ag1 | 2.61 |
| Sr1 | 0.89 | 0.643 0.943 0.619 | 0.68 | I5 | 3.06 |
| Sr4 | 0.89 | 0.143 0.771 0.448 | 0.71 | I29 | 2.88 |
| Sr3 | 0.89 | 0.607 0.357 0.143 | 0.70 | I22 | 2.89 |
| Sr2 | 0.89 | 0.143 0.257 0.948 | 0.72 | I13 | 2.87 |
| Mn1 | 0.72 | 0.214 0.029 0.748 | 0.46 | I9 | 2.54 |
| Mn4 | 0.72 | 0.571 0.600 0.343 | 0.47 | I26 | 2.59 |
| Mn2 | 0.72 | 0.643 0.100 0.857 | 0.46 | I14 | 2.33 |
| Mn3 | 0.72 | 0.071 0.486 0.243 | 0.49 | I22 | 2.55 |
| Ag8 | 0.62 | 0.929 0.986 0.386 | 0.53 | I29 | 2.32 |
| Ag7 | 0.62 | 0.464 0.071 0.195 | 0.53 | I23 | 2.31 |
| Ag3 | 0.62 | 0.643 0.657 0.681 | 0.52 | I6 | 2.32 |
| Ag1 | 0.62 | 0.036 0.243 0.562 | 0.52 | I12 | 2.39 |
| Ag4 | 0.62 | 0.821 0.514 0.910 | 0.53 | I1 | 2.27 |
| Ag5 | 0.62 | 0.000 0.700 0.043 | 0.52 | I15 | 2.38 |
| Ag6 | 0.62 | 0.357 0.929 0.033 | 0.51 | I15 | 2.37 |
| Ag2 | 0.62 | 0.393 0.429 0.529 | 0.53 | I31 | 2.39 |

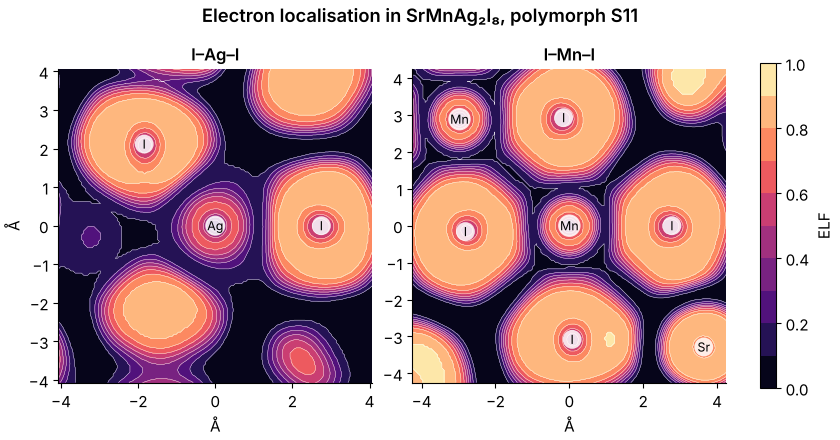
The electron localisation function of the valence electrons in planes through I–Ag–I and I–Mn–I. Atoms within 0.35 Å of a plane are labelled, and values inside their cores mean nothing. Any specks or ragged edges where the density is low are numerical noise.

VASP averages an electron's electrostatic energy in the smooth density over a small sphere round each nucleus. Between atoms of one element, a lower energy tends to bind the core electrons more tightly. It isn't a core level, which also feels exchange and correlation, and the true shape of the atom's own shells inside its sphere. So calculated core levels can split by more or less. These are VASP's values in eV, with the atoms in order of atomic number.

```
 average (electrostatic) potential at core
       1 -96.2039       2 -96.1976       3 -96.1726       4 -96.1478       5 -62.8692
       6 -62.6782       7 -62.6780       8 -62.6327       9 -95.3167      10 -95.4836
      11 -95.4226      12 -95.3660      13 -95.4530      14 -95.5284      15 -95.3010
      16 -95.2484      17 -96.8174      18 -96.9691      19 -97.8444      20 -97.0010
      21 -96.9734      22 -97.1847      23 -97.9986      24 -97.2106      25 -97.1675
      26 -97.1850      27 -98.0657      28 -97.2714      29 -97.2057      30 -96.9482
      31 -97.8281      32 -98.1794      33 -96.7109      34 -97.0080      35 -97.9281
      36 -97.0363      37 -96.9270      38 -97.1828      39 -98.1135      40 -96.8242
      41 -97.1623      42 -97.1530      43 -97.8233      44 -97.6187      45 -97.1397
      46 -96.8931      47 -97.6996      48 -98.0936
```

| Site | Energy at the core (eV) | Below the element's mean (eV) | Madelung potential of the Bader charges (V) | Of the nominal charges (V) |
| --- | --- | --- | --- | --- |
| Sr1 | -62.869 | +0.15 | -8.30 | -9.64 |
| Sr2 | -62.678 | -0.04 | -8.38 | -13.62 |
| Sr3 | -62.678 | -0.04 | -8.46 | -12.30 |
| Sr4 | -62.633 | -0.08 | -8.64 | -10.23 |
| Mn1 | -96.204 | +0.02 | -7.70 | -11.47 |
| Mn2 | -96.198 | +0.02 | -7.60 | -12.75 |
| Mn3 | -96.173 | -0.01 | -7.72 | -10.75 |
| Mn4 | -96.148 | -0.03 | -7.77 | -10.19 |
| Ag1 | -95.317 | -0.07 | -3.94 | -12.35 |
| Ag2 | -95.484 | +0.09 | -3.81 | -12.25 |
| Ag3 | -95.423 | +0.03 | -3.01 | -10.08 |
| Ag4 | -95.366 | -0.02 | -3.11 | -13.99 |
| Ag5 | -95.453 | +0.06 | -3.71 | -16.21 |
| Ag6 | -95.528 | +0.14 | -3.67 | -16.41 |
| Ag7 | -95.301 | -0.09 | -3.35 | -12.12 |
| Ag8 | -95.248 | -0.14 | -3.54 | -10.89 |
| I1 | -96.817 | -0.53 | +5.17 | +2.87 |
| I2 | -96.969 | -0.38 | +5.43 | +6.74 |
| I3 | -97.844 | +0.50 | -1.36 | -2.15 |
| I4 | -97.001 | -0.35 | +5.38 | +6.66 |
| I5 | -96.973 | -0.38 | +6.31 | +14.88 |
| I6 | -97.185 | -0.16 | +5.76 | +19.35 |
| I7 | -97.999 | +0.65 | -1.30 | -0.77 |
| I8 | -97.211 | -0.14 | +4.85 | +7.72 |
| I9 | -97.168 | -0.18 | +5.83 | +23.31 |
| I10 | -97.185 | -0.16 | +5.87 | +22.39 |
| I11 | -98.066 | +0.72 | -0.44 | -2.36 |
| I12 | -97.271 | -0.08 | +1.17 | +2.41 |
| I13 | -97.206 | -0.14 | +6.09 | +17.47 |
| I14 | -96.948 | -0.40 | +6.42 | +11.44 |
| I15 | -97.828 | +0.48 | +0.88 | -2.94 |
| I16 | -98.179 | +0.83 | -1.39 | -4.57 |
| I17 | -96.711 | -0.64 | +4.87 | +6.29 |
| I18 | -97.008 | -0.34 | +5.35 | +3.36 |
| I19 | -97.928 | +0.58 | -0.78 | +0.32 |
| I20 | -97.036 | -0.31 | +5.37 | +3.07 |
| I21 | -96.927 | -0.42 | +6.26 | +13.25 |
| I22 | -97.183 | -0.17 | +5.99 | +19.62 |
| I23 | -98.114 | +0.76 | -1.39 | -1.81 |
| I24 | -96.824 | -0.52 | +5.09 | +4.35 |
| I25 | -97.162 | -0.19 | +5.78 | +24.55 |
| I26 | -97.153 | -0.20 | +5.72 | +24.80 |
| I27 | -97.823 | +0.47 | -0.52 | +0.80 |
| I28 | -97.619 | +0.27 | +1.03 | -1.35 |
| I29 | -97.140 | -0.21 | +5.86 | +20.38 |
| I30 | -96.893 | -0.46 | +6.15 | +14.64 |
| I31 | -97.700 | +0.35 | +0.57 | +0.81 |
| I32 | -98.094 | +0.74 | -1.75 | -1.08 |

The Madelung potentials are Ewald sums over point charges at the other nuclei. A higher one binds electrons more tightly, but it leaves out the atom's own charge and the shapes of its neighbours, so it need not follow small shifts. Their energy, E = ½ Σ qV, is -1.78 eV per atom with the Bader charges and -6.57 with the nominal ones.

## Thermal expansion and heat capacity of polymorph S11

The phonons here are calculated in the learned interatomic potential that was used for the structure search.

A harmonic crystal doesn't expand. A real one does because its frequencies change with strain, so that straining it can lower the phonons' free energy at the cost of some elastic energy. Two routes are taken. The first expands to first order about the static structure, which gives every direction. The second finds the least of the free energy over several volumes, which also gives the bulk modulus against temperature, but it keeps the static shape of the cell at each volume. Neither includes the change of frequency that the phonons' own amplitudes bring.

### Polymorph S11

The structure (P1, 48 atoms) was taken from DFT and relaxed again in the learned potential, since phonons need a structure at rest in the forces that are used. Its volume went from 36.038 to 35.596 Å³ per atom, a change of −1.2%, and the furthest that an atom moved within the cell was 0.316 Å. The conventional cell is then a = 4.400, b = 11.299 and c = 34.678 Å, with α = 97.6°, β = 90.2° and γ = 90.5°.

The force constants come from moving each of the 48 atoms of the primitive cell by ±0.02 Å along three axes, in a supercell of 384 atoms whose shortest repeat is 20.8 Å. On a mesh of 20×8×2 wave vectors, which avoids Γ, the frequencies reach 5.77 THz and average 2.44 THz. As interpolated, the lowest is imaginary, at 0.13i THz, and the 0.08% of the modes that are imaginary or under 0.1 THz are left out of every sum.



The mesh's modes are spread as follows, per atom of the crystal. Each mode is divided among the elements by their shares of its kinetic energy.

| Frequency (THz) | All | Mn | Sr | Ag | I |
| --- | --- | --- | --- | --- | --- |
| 0.00 to 0.19 | 0.0039 | 0.0001 | 0.0002 | 0.0009 | 0.0027 |
| 0.19 to 0.38 | 0.0398 | 0.0006 | 0.0012 | 0.0170 | 0.0210 |
| 0.38 to 0.58 | 0.0883 | 0.0014 | 0.0026 | 0.0365 | 0.0478 |
| 0.58 to 0.77 | 0.1434 | 0.0022 | 0.0042 | 0.0566 | 0.0804 |
| 0.77 to 0.96 | 0.1268 | 0.0033 | 0.0048 | 0.0374 | 0.0814 |
| 0.96 to 1.15 | 0.1513 | 0.0043 | 0.0065 | 0.0430 | 0.0975 |
| 1.15 to 1.35 | 0.1451 | 0.0064 | 0.0126 | 0.0259 | 0.1003 |
| 1.35 to 1.54 | 0.1707 | 0.0081 | 0.0159 | 0.0241 | 0.1226 |
| 1.54 to 1.73 | 0.1454 | 0.0055 | 0.0090 | 0.0226 | 0.1084 |
| 1.73 to 1.92 | 0.1909 | 0.0087 | 0.0054 | 0.0279 | 0.1489 |
| 1.92 to 2.12 | 0.1626 | 0.0084 | 0.0042 | 0.0130 | 0.1371 |
| 2.12 to 2.31 | 0.1660 | 0.0069 | 0.0035 | 0.0129 | 0.1428 |
| 2.31 to 2.50 | 0.1491 | 0.0051 | 0.0038 | 0.0124 | 0.1279 |
| 2.50 to 2.69 | 0.1193 | 0.0029 | 0.0040 | 0.0123 | 0.1001 |
| 2.69 to 2.89 | 0.0982 | 0.0043 | 0.0128 | 0.0091 | 0.0720 |
| 2.89 to 3.08 | 0.1357 | 0.0081 | 0.0152 | 0.0139 | 0.0985 |
| 3.08 to 3.27 | 0.1432 | 0.0135 | 0.0139 | 0.0156 | 0.1002 |
| 3.27 to 3.46 | 0.1191 | 0.0130 | 0.0189 | 0.0118 | 0.0754 |
| 3.46 to 3.66 | 0.1150 | 0.0115 | 0.0294 | 0.0119 | 0.0622 |
| 3.66 to 3.85 | 0.0909 | 0.0109 | 0.0188 | 0.0145 | 0.0466 |
| 3.85 to 4.04 | 0.0952 | 0.0135 | 0.0181 | 0.0222 | 0.0413 |
| 4.04 to 4.23 | 0.1204 | 0.0226 | 0.0172 | 0.0257 | 0.0550 |
| 4.23 to 4.43 | 0.0768 | 0.0157 | 0.0211 | 0.0074 | 0.0327 |
| 4.43 to 4.62 | 0.0527 | 0.0059 | 0.0046 | 0.0136 | 0.0286 |
| 4.62 to 4.81 | 0.0352 | 0.0008 | 0.0005 | 0.0107 | 0.0231 |
| 4.81 to 5.00 | 0.0094 | 0.0003 | 0.0001 | 0.0008 | 0.0082 |
| 5.20 to 5.39 | 0.0355 | 0.0166 | 0.0004 | 0.0001 | 0.0185 |
| 5.39 to 5.58 | 0.0492 | 0.0343 | 0.0008 | 0.0001 | 0.0140 |
| 5.58 to 5.77 | 0.0194 | 0.0151 | 0.0004 | 0.0000 | 0.0039 |

#### Heat capacity and entropy

With x = hν/kT, a mode adds k·x²eˣ/(eˣ − 1)² to the heat capacity, k[x/(eˣ − 1) − ln(1 − e⁻ˣ)] to the entropy, and hν/2 + kT ln(1 − e⁻ˣ) to the free energy. These are averaged over the mesh, and given per atom. The mean square frequency is 7.59 THz², which corresponds to a Debye temperature of (h/k)·√(5⟨ν²⟩/3) = 171 K.

| T (K) | Free energy (meV) | Energy (meV) | Entropy (k) | Cv (k) | Cv (J/(g K)) |
| --- | --- | --- | --- | --- | --- |
| 0 | 15.11 | 15.11 | 0.0000 | 0.0000 | 0.0000 |
| 30 | 14.32 | 16.46 | 0.8298 | 1.2349 | 0.0897 |
| 40 | 13.43 | 17.71 | 1.2417 | 1.6320 | 0.1186 |
| 50 | 12.18 | 19.25 | 1.6401 | 1.9353 | 0.1406 |
| 75 | 7.67 | 23.98 | 2.5232 | 2.3954 | 0.1740 |
| 100 | 1.43 | 29.41 | 3.2470 | 2.6222 | 0.1905 |
| 125 | −6.23 | 35.20 | 3.8465 | 2.7445 | 0.1994 |
| 150 | −15.08 | 41.20 | 4.3538 | 2.8166 | 0.2046 |
| 200 | −35.69 | 53.52 | 5.1760 | 2.8926 | 0.2101 |
| 250 | −59.44 | 66.07 | 5.8258 | 2.9294 | 0.2128 |
| 300 | −85.73 | 78.74 | 6.3619 | 2.9499 | 0.2143 |
| 350 | −114.15 | 91.48 | 6.8176 | 2.9623 | 0.2152 |
| 400 | −144.39 | 104.26 | 7.2137 | 2.9705 | 0.2158 |
| 450 | −176.24 | 117.07 | 7.5640 | 2.9761 | 0.2162 |
| 500 | −209.52 | 129.90 | 7.8777 | 2.9802 | 0.2165 |
| 600 | −279.82 | 155.61 | 8.4216 | 2.9854 | 0.2169 |
| 700 | −354.43 | 181.35 | 8.8821 | 2.9886 | 0.2171 |
| 800 | −432.72 | 207.12 | 9.2813 | 2.9907 | 0.2172 |
| 900 | −514.25 | 232.89 | 9.6336 | 2.9921 | 0.2173 |
| 1000 | −598.65 | 258.68 | 9.9489 | 2.9932 | 0.2174 |

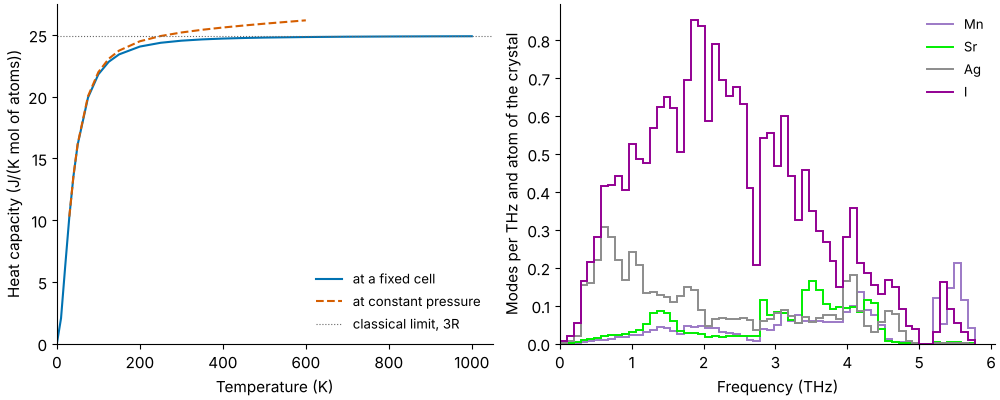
The lattice's heat capacity in S11 (left), and the density of the phonons from which it comes, divided among the elements by their shares of each mode's kinetic energy (right). The curve at constant pressure ends before the strain from warming passes 1.7% in the mean or 3% in one direction.

#### Stiffness

The cell was strained by ±0.6% in each of the six Voigt directions, with shears as engineering strains, and its atoms were relaxed each time. x, y and z are the Cartesian axes in which the conventional cell's unit vectors are a = (1.000, 0.000, 0.000), b = (−0.009, 1.000, 0.009), c = (−0.003, −0.142, 0.990). Stresses are in GPa, and positive in tension.

| Strain | xx | yy | zz | yz | xz | xy | Energy (meV/atom) | Largest shift (Å) |
| --- | --- | --- | --- | --- | --- | --- | --- | --- |
| +xx | 0.176 | 0.063 | 0.076 | 0.008 | 0.002 | −0.001 | 0.120 | 0.026 |
| −xx | −0.185 | −0.067 | −0.077 | −0.008 | −0.002 | 0.002 | 0.124 | 0.028 |
| +yy | 0.063 | 0.133 | 0.065 | −0.005 | 0.004 | −0.003 | 0.089 | 0.070 |
| −yy | −0.068 | −0.142 | −0.069 | 0.007 | −0.004 | 0.003 | 0.093 | 0.061 |
| +zz | 0.075 | 0.063 | 0.158 | 0.000 | 0.004 | −0.001 | 0.105 | 0.082 |
| −zz | −0.078 | −0.071 | −0.169 | 0.001 | −0.005 | 0.002 | 0.110 | 0.089 |
| +yz | 0.008 | −0.006 | −0.002 | 0.024 | −0.002 | 0.001 | 0.017 | 0.059 |
| −yz | −0.008 | 0.006 | 0.001 | −0.023 | 0.002 | −0.001 | 0.016 | 0.059 |
| +xz | 0.001 | 0.003 | 0.004 | −0.002 | 0.069 | 0.011 | 0.048 | 0.021 |
| −xz | −0.003 | −0.004 | −0.005 | 0.001 | −0.069 | −0.011 | 0.048 | 0.022 |
| +xy | −0.002 | −0.004 | −0.001 | 0.001 | 0.011 | 0.028 | 0.021 | 0.028 |
| −xy | 0.001 | 0.003 | 0.001 | −0.001 | −0.011 | −0.028 | 0.020 | 0.028 |

Each column of the stiffness is the difference between two such stresses over 0.012. So C₁₁ = (0.176 − (−0.185))/0.012 = 30.1 GPa. Making the matrix symmetric and giving it the relaxed structure's symmetry changes no entry by more than 0.1 GPa.

| C (GPa) | xx | yy | zz | yz | xz | xy |
| --- | --- | --- | --- | --- | --- | --- |
| xx | 30.1 | 10.9 | 12.7 | 1.3 | 0.4 | −0.3 |
| yy | 10.9 | 22.9 | 11.2 | −1.0 | 0.6 | −0.5 |
| zz | 12.7 | 11.2 | 27.3 | −0.2 | 0.8 | −0.2 |
| yz | 1.3 | −1.0 | −0.2 | 3.9 | −0.3 | 0.1 |
| xz | 0.4 | 0.6 | 0.8 | −0.3 | 11.5 | 1.8 |
| xy | −0.3 | −0.5 | −0.2 | 0.1 | 1.8 | 4.7 |

Its least eigenvalue is 3.6 GPa, so it resists every strain. Its inverse is the compliance S, and one over the sum of S's upper left nine entries is the static bulk modulus under even pressure, 16.3 GPa.

#### Grüneisen parameters

The force constants were calculated again in each of the twelve strained cells. A mode with eigenvector e and angular frequency ω then has γᵢ = −⟨e|∂D/∂εᵢ|e⟩/(2ω²) = −∂ln ω/∂εᵢ, where D is the dynamical matrix, and its volume parameter is the mean of γ along x, y and z. The optical modes at Γ are these. Modes within 0.005 THz share their mean. No separate long-range electric term is added to the phonons, so the splitting of longitudinal from transverse optical modes is missing at Γ and rough near it.

| Mode | THz | Mostly | γ xx | γ yy | γ zz | γ volume |
| --- | --- | --- | --- | --- | --- | --- |
| 4 | 0.21 | I 60% | −7.36 | −9.18 | 1.31 | −5.08 |
| 5 | 0.26 | I 76% | 1.87 | 6.93 | −1.47 | 2.44 |
| 6 | 0.30 | I 67% | 0.08 | 7.08 | 3.45 | 3.54 |
| 7 | 0.36 | I 60% | −0.07 | 0.78 | 2.47 | 1.06 |
| 8 | 0.39 | I 59% | −1.73 | −2.33 | −0.73 | −1.60 |
| 9 | 0.41 | I 63% | 1.71 | 7.93 | −2.13 | 2.50 |
| 10 | 0.43 | I 52% | 0.85 | 3.72 | 6.91 | 3.83 |
| 11 | 0.50 | I 60% | 0.34 | 2.36 | 0.02 | 0.91 |
| 12 | 0.51 | I 53% | 2.09 | 9.13 | 0.87 | 4.03 |
| 13 | 0.53 | I 64% | 0.82 | 3.29 | 3.14 | 2.42 |
| 14 | 0.56 | I 62% | 1.08 | 3.10 | 1.68 | 1.96 |
| 15 | 0.61 | I 63% | 0.88 | 2.30 | 1.03 | 1.40 |
| 16 | 0.63 | I 66% | 1.88 | 2.62 | 1.74 | 2.08 |
| 17 | 0.65 | I 50% | 0.94 | −1.61 | 3.01 | 0.78 |
| 18 | 0.67 | I 59% | 1.10 | 1.82 | 2.37 | 1.76 |
| 19 | 0.69 | I 68% | 0.21 | 2.66 | 2.84 | 1.90 |
| 20 | 0.75 | I 67% | 1.71 | 1.79 | 3.47 | 2.32 |
| 21 | 0.75 | I 54% | 1.71 | 1.79 | 3.47 | 2.32 |
| 22 | 0.79 | I 62% | 1.65 | 2.98 | 2.94 | 2.52 |
| 23 | 0.82 | I 69% | 1.17 | 1.63 | 4.46 | 2.42 |
| 24 | 0.85 | I 63% | 0.84 | 1.19 | 1.21 | 1.08 |
| 25 | 0.88 | I 59% | 1.62 | 2.68 | 3.05 | 2.45 |
| 26 | 0.93 | I 70% | 0.62 | 1.38 | 1.84 | 1.28 |
| 27 | 0.94 | I 64% | 1.08 | 1.59 | 3.04 | 1.90 |
| 28 | 0.97 | I 64% | 1.05 | 1.16 | 1.30 | 1.17 |
| 29 | 1.01 | I 70% | 0.75 | 1.47 | 2.28 | 1.50 |
| 30 | 1.04 | I 70% | 0.95 | 2.47 | 1.08 | 1.50 |
| 31 | 1.12 | I 68% | 0.98 | 1.63 | 1.23 | 1.28 |
| 32 | 1.16 | I 74% | 0.54 | 0.94 | 2.93 | 1.47 |
| 33 | 1.17 | I 72% | 0.91 | 1.96 | 2.12 | 1.66 |
| 34 | 1.21 | I 71% | 0.83 | 1.08 | 2.24 | 1.38 |
| 35 | 1.25 | I 68% | 0.92 | 1.15 | 2.44 | 1.51 |
| 36 | 1.26 | I 66% | 1.22 | 2.05 | 2.59 | 1.95 |
| 37 | 1.32 | I 67% | 1.08 | 1.21 | 2.23 | 1.51 |
| 38 | 1.34 | I 67% | 0.93 | 1.37 | 3.19 | 1.83 |
| 39 | 1.38 | I 72% | 0.69 | 1.23 | 2.25 | 1.39 |
| 40 | 1.39 | I 77% | 0.92 | 1.48 | 1.81 | 1.40 |
| 41 | 1.41 | I 68% | 0.90 | 2.73 | 1.60 | 1.75 |
| 42 | 1.44 | I 68% | 1.02 | 0.94 | 2.13 | 1.36 |
| 43 | 1.48 | I 71% | 0.87 | 2.50 | 2.35 | 1.91 |
| 44 | 1.49 | I 71% | 1.05 | 2.18 | 2.17 | 1.80 |
| 45 | 1.51 | I 70% | 1.07 | 1.12 | 2.60 | 1.60 |
| 46 | 1.54 | I 74% | 0.70 | 1.33 | 1.78 | 1.27 |
| 47 | 1.55 | I 73% | 0.93 | 0.91 | 3.22 | 1.69 |
| 48 | 1.56 | I 74% | 1.07 | 1.30 | 2.11 | 1.49 |
| 49 | 1.59 | I 72% | 1.01 | 1.22 | 2.64 | 1.62 |
| 50 | 1.67 | I 63% | 0.77 | 0.26 | 1.46 | 0.83 |
| 51 | 1.70 | I 68% | 0.46 | −0.35 | 0.96 | 0.36 |
| 52 | 1.71 | I 66% | 0.83 | 0.12 | −0.01 | 0.31 |
| 53 | 1.77 | I 71% | 0.74 | 0.30 | −0.13 | 0.30 |
| 54 | 1.82 | I 90% | 1.29 | 1.11 | 1.35 | 1.25 |
| 55 | 1.83 | I 87% | 1.29 | 1.11 | 1.35 | 1.25 |
| 56 | 1.85 | I 89% | 1.31 | 1.34 | 1.19 | 1.28 |
| 57 | 1.85 | I 86% | 1.31 | 1.34 | 1.19 | 1.28 |
| 58 | 1.87 | I 88% | 1.07 | 1.40 | 1.46 | 1.31 |
| 59 | 1.89 | I 91% | 1.27 | 0.83 | 1.24 | 1.11 |
| 60 | 1.90 | I 90% | 1.05 | 0.89 | 1.31 | 1.08 |
| 61 | 1.91 | I 92% | 1.46 | 0.74 | 1.55 | 1.25 |
| 62 | 1.92 | I 85% | 0.60 | 0.37 | 1.07 | 0.68 |
| 63 | 1.95 | I 89% | 1.03 | 1.31 | 1.18 | 1.17 |
| 64 | 1.96 | I 91% | 1.59 | 0.71 | 0.84 | 1.05 |
| 65 | 1.97 | I 91% | 1.41 | 1.43 | 1.05 | 1.30 |
| 66 | 2.00 | I 83% | 1.39 | 1.59 | 1.71 | 1.56 |
| 67 | 2.01 | I 80% | 1.39 | 1.59 | 1.71 | 1.56 |
| 68 | 2.03 | I 85% | 1.32 | 1.77 | 1.71 | 1.60 |
| 69 | 2.05 | I 82% | 1.31 | 2.17 | 1.82 | 1.77 |
| 70 | 2.11 | I 89% | 1.00 | 1.45 | 2.77 | 1.74 |
| 71 | 2.13 | I 87% | 0.51 | 1.04 | 2.27 | 1.27 |
| 72 | 2.17 | I 84% | 0.70 | 0.79 | 1.68 | 1.06 |
| 73 | 2.23 | I 78% | 1.22 | 1.29 | 0.61 | 1.04 |
| 74 | 2.25 | I 77% | 0.98 | 1.15 | 0.56 | 0.90 |
| 75 | 2.27 | I 83% | 1.08 | 1.53 | 2.82 | 1.81 |
| 76 | 2.30 | I 82% | 1.09 | 1.29 | 1.94 | 1.44 |
| 77 | 2.35 | I 82% | 1.12 | 0.86 | 0.99 | 0.99 |
| 78 | 2.38 | I 87% | 0.97 | 0.96 | 0.80 | 0.91 |
| 79 | 2.40 | I 78% | 1.13 | 2.18 | 2.09 | 1.80 |
| 80 | 2.46 | I 85% | 0.97 | 1.04 | 1.02 | 1.01 |
| 81 | 2.48 | I 88% | 0.97 | 2.93 | 1.74 | 1.88 |
| 82 | 2.51 | I 90% | 1.08 | 2.46 | 1.47 | 1.67 |
| 83 | 2.54 | I 93% | 0.98 | 1.32 | 0.79 | 1.03 |
| 84 | 2.56 | I 85% | 0.93 | 1.27 | 2.31 | 1.50 |
| 85 | 2.58 | I 78% | 1.10 | 1.23 | 0.92 | 1.08 |
| 86 | 2.65 | I 78% | 0.64 | 0.32 | 0.16 | 0.37 |
| 87 | 2.71 | I 84% | 0.98 | 0.77 | 1.23 | 0.99 |
| 88 | 2.73 | I 84% | 1.11 | 0.88 | 1.11 | 1.03 |
| 89 | 2.76 | I 81% | 0.55 | 0.73 | 0.60 | 0.63 |
| 90 | 2.84 | I 87% | 0.83 | 1.02 | 1.55 | 1.14 |
| 91 | 2.86 | I 80% | 0.70 | 0.91 | 1.05 | 0.89 |
| 92 | 2.91 | I 80% | 0.95 | 1.77 | 1.76 | 1.49 |
| 93 | 2.92 | I 75% | 0.23 | 1.19 | 0.55 | 0.66 |
| 94 | 2.94 | I 75% | 0.44 | 1.36 | 0.84 | 0.88 |
| 95 | 2.99 | I 75% | 0.93 | 0.71 | 1.91 | 1.19 |
| 96 | 3.02 | I 70% | 1.02 | 0.85 | 1.77 | 1.21 |
| 97 | 3.05 | I 80% | 0.58 | 1.34 | 1.11 | 1.01 |
| 98 | 3.08 | I 82% | 1.13 | 1.01 | 0.98 | 1.04 |
| 99 | 3.11 | I 65% | 0.37 | 0.71 | 0.76 | 0.61 |
| 100 | 3.12 | I 62% | 1.67 | 1.14 | 0.61 | 1.14 |
| 101 | 3.18 | I 71% | 1.76 | 1.33 | 0.69 | 1.26 |
| 102 | 3.18 | I 52% | 1.76 | 1.33 | 0.69 | 1.26 |
| 103 | 3.21 | Mn 55% | 3.29 | 1.11 | 0.07 | 1.49 |
| 104 | 3.24 | I 57% | 1.47 | 3.44 | −0.13 | 1.59 |
| 105 | 3.25 | I 55% | 2.13 | 0.95 | 0.75 | 1.28 |
| 106 | 3.29 | I 51% | 2.19 | 1.05 | 0.54 | 1.26 |
| 107 | 3.32 | I 48% | 2.26 | 0.99 | 0.68 | 1.31 |
| 108 | 3.33 | Mn 44% | 3.01 | 1.26 | −0.29 | 1.32 |
| 109 | 3.39 | I 60% | 1.31 | 0.98 | 0.39 | 0.89 |
| 110 | 3.47 | Sr 62% | 1.49 | 0.91 | 0.33 | 0.91 |
| 111 | 3.49 | Sr 65% | 1.19 | 0.94 | 0.04 | 0.72 |
| 112 | 3.51 | Sr 53% | 1.21 | 0.76 | 0.50 | 0.82 |
| 113 | 3.52 | Sr 65% | 1.27 | 0.99 | −0.19 | 0.69 |
| 114 | 3.59 | I 76% | 1.04 | 1.28 | 0.98 | 1.10 |
| 115 | 3.61 | I 79% | 0.97 | 1.10 | 1.02 | 1.03 |
| 116 | 3.63 | I 51% | 1.64 | 0.96 | 1.34 | 1.31 |
| 117 | 3.67 | I 55% | 1.05 | 0.65 | 0.74 | 0.81 |
| 118 | 3.77 | I 58% | 0.82 | 0.54 | 1.11 | 0.83 |
| 119 | 3.77 | I 62% | 0.82 | 0.54 | 1.11 | 0.83 |
| 120 | 3.84 | I 48% | 1.04 | −0.08 | 0.55 | 0.50 |
| 121 | 3.84 | I 55% | 1.23 | 1.18 | 0.75 | 1.05 |
| 122 | 3.88 | Sr 43% | 1.37 | 0.78 | 0.47 | 0.87 |
| 123 | 3.92 | I 50% | 1.23 | 0.63 | 0.67 | 0.84 |
| 124 | 3.97 | I 36% | 1.79 | 0.72 | 0.96 | 1.15 |
| 125 | 4.00 | I 51% | 1.00 | 0.71 | 1.49 | 1.07 |
| 126 | 4.03 | I 57% | 0.82 | 0.74 | 0.66 | 0.74 |
| 127 | 4.04 | I 43% | 1.39 | 0.70 | 0.45 | 0.85 |
| 128 | 4.08 | I 50% | 1.10 | 0.73 | 1.18 | 1.00 |
| 129 | 4.10 | I 56% | 1.02 | 0.78 | 2.17 | 1.32 |
| 130 | 4.24 | Mn 49% | 2.01 | 0.52 | 0.20 | 0.91 |
| 131 | 4.28 | I 51% | 0.81 | −0.73 | 1.94 | 0.67 |
| 132 | 4.31 | Mn 42% | 1.91 | 0.41 | −0.09 | 0.74 |
| 133 | 4.42 | Ag 49% | 1.05 | 0.93 | −0.28 | 0.57 |
| 134 | 4.44 | Mn 59% | 1.73 | 0.43 | 0.18 | 0.78 |
| 135 | 4.47 | Mn 68% | 2.03 | 0.48 | −0.24 | 0.75 |
| 136 | 4.57 | I 81% | 0.23 | 0.49 | −0.08 | 0.21 |
| 137 | 4.74 | I 49% | 1.04 | 0.96 | 0.21 | 0.74 |
| 138 | 4.81 | I 82% | 0.35 | 0.30 | 0.18 | 0.28 |
| 139 | 4.95 | I 90% | 0.19 | 0.22 | 0.56 | 0.32 |
| 140 | 5.35 | Mn 74% | −0.63 | 0.11 | 2.58 | 0.69 |
| 141 | 5.40 | I 91% | −0.23 | 0.09 | −0.32 | −0.15 |
| 142 | 5.62 | Mn 77% | −0.78 | 0.16 | 2.34 | 0.57 |
| 143 | 5.64 | Mn 77% | −0.74 | 0.21 | 2.36 | 0.61 |
| 144 | 5.78 | Mn 78% | −0.88 | 0.08 | 2.29 | 0.50 |

Over the whole mesh, with the branches numbered by frequency at each wave vector:

| Branch | Range (THz) | Mean γ | Its standard deviation | Heat capacity at 300 K (k) | Mostly |
| --- | --- | --- | --- | --- | --- |
| 1 | 0.13i to 0.39 | −1.33 | 1.93 | 0.881 | Ag 53% |
| 2 | 0.11 to 0.49 | 0.88 | 2.11 | 1.000 | Ag 49% |
| 3 | 0.16 to 0.54 | 1.60 | 1.62 | 1.000 | I 50% |
| 4 | 0.20 to 0.63 | 1.13 | 1.04 | 0.999 | I 58% |
| 5 | 0.27 to 0.64 | 0.98 | 0.96 | 0.999 | I 57% |
| 6 | 0.31 to 0.66 | 1.05 | 0.75 | 0.999 | I 55% |
| 7 | 0.33 to 0.69 | 1.16 | 0.65 | 0.999 | I 55% |
| 8 | 0.39 to 0.74 | 0.80 | 0.53 | 0.999 | I 54% |
| 9 | 0.42 to 0.77 | 1.02 | 0.57 | 0.999 | I 57% |
| 10 | 0.44 to 0.80 | 0.95 | 0.64 | 0.999 | I 59% |
| 11 | 0.48 to 0.86 | 1.22 | 0.48 | 0.999 | I 60% |
| 12 | 0.51 to 0.89 | 1.31 | 0.48 | 0.999 | I 63% |
| 13 | 0.54 to 0.95 | 1.19 | 0.55 | 0.999 | I 61% |
| 14 | 0.57 to 0.99 | 1.22 | 0.47 | 0.999 | I 62% |
| 15 | 0.59 to 1.02 | 1.44 | 0.51 | 0.998 | I 62% |
| 16 | 0.62 to 1.03 | 1.54 | 0.40 | 0.998 | I 62% |
| 17 | 0.65 to 1.04 | 1.41 | 0.39 | 0.998 | I 62% |
| 18 | 0.66 to 1.08 | 1.41 | 0.43 | 0.998 | I 61% |
| 19 | 0.69 to 1.12 | 1.55 | 0.46 | 0.998 | I 61% |
| 20 | 0.72 to 1.13 | 1.51 | 0.49 | 0.998 | I 61% |
| 21 | 0.75 to 1.15 | 1.59 | 0.51 | 0.998 | I 62% |
| 22 | 0.78 to 1.22 | 1.68 | 0.57 | 0.998 | I 64% |
| 23 | 0.79 to 1.24 | 1.70 | 0.48 | 0.998 | I 64% |
| 24 | 0.82 to 1.26 | 1.63 | 0.38 | 0.998 | I 65% |
| 25 | 0.89 to 1.27 | 1.70 | 0.34 | 0.997 | I 70% |
| 26 | 0.93 to 1.31 | 1.45 | 0.26 | 0.997 | I 69% |
| 27 | 0.95 to 1.35 | 1.40 | 0.22 | 0.997 | I 69% |
| 28 | 0.98 to 1.36 | 1.41 | 0.21 | 0.997 | I 69% |
| 29 | 1.01 to 1.37 | 1.46 | 0.20 | 0.997 | I 70% |
| 30 | 1.04 to 1.39 | 1.51 | 0.19 | 0.997 | I 70% |
| 31 | 1.09 to 1.41 | 1.56 | 0.21 | 0.997 | I 72% |
| 32 | 1.13 to 1.45 | 1.50 | 0.18 | 0.996 | I 70% |
| 33 | 1.17 to 1.46 | 1.55 | 0.15 | 0.996 | I 70% |
| 34 | 1.21 to 1.47 | 1.53 | 0.18 | 0.996 | I 70% |
| 35 | 1.24 to 1.48 | 1.51 | 0.18 | 0.996 | I 70% |
| 36 | 1.27 to 1.51 | 1.48 | 0.14 | 0.996 | I 70% |
| 37 | 1.30 to 1.52 | 1.36 | 0.20 | 0.996 | I 71% |
| 38 | 1.32 to 1.55 | 1.43 | 0.20 | 0.996 | I 72% |
| 39 | 1.34 to 1.56 | 1.51 | 0.17 | 0.995 | I 74% |
| 40 | 1.35 to 1.58 | 1.55 | 0.17 | 0.995 | I 74% |
| 41 | 1.39 to 1.61 | 1.46 | 0.17 | 0.995 | I 74% |
| 42 | 1.41 to 1.62 | 1.44 | 0.16 | 0.995 | I 74% |
| 43 | 1.43 to 1.64 | 1.59 | 0.24 | 0.995 | I 77% |
| 44 | 1.45 to 1.67 | 1.42 | 0.30 | 0.995 | I 77% |
| 45 | 1.48 to 1.68 | 1.41 | 0.28 | 0.995 | I 76% |
| 46 | 1.50 to 1.75 | 1.46 | 0.40 | 0.994 | I 75% |
| 47 | 1.54 to 1.77 | 1.14 | 0.39 | 0.994 | I 74% |
| 48 | 1.55 to 1.79 | 1.17 | 0.37 | 0.994 | I 75% |
| 49 | 1.57 to 1.80 | 1.05 | 0.32 | 0.994 | I 74% |
| 50 | 1.61 to 1.83 | 0.85 | 0.28 | 0.994 | I 73% |
| 51 | 1.65 to 1.84 | 0.64 | 0.38 | 0.993 | I 71% |
| 52 | 1.68 to 1.85 | 0.65 | 0.47 | 0.993 | I 71% |
| 53 | 1.72 to 1.88 | 0.66 | 0.34 | 0.993 | I 71% |
| 54 | 1.75 to 1.90 | 1.06 | 0.28 | 0.993 | I 76% |
| 55 | 1.78 to 1.91 | 1.05 | 0.25 | 0.993 | I 77% |
| 56 | 1.81 to 1.94 | 1.27 | 0.26 | 0.992 | I 80% |
| 57 | 1.83 to 1.96 | 1.34 | 0.31 | 0.992 | I 81% |
| 58 | 1.84 to 1.99 | 1.50 | 0.30 | 0.992 | I 83% |
| 59 | 1.88 to 2.00 | 1.44 | 0.28 | 0.992 | I 84% |
| 60 | 1.90 to 2.02 | 1.32 | 0.19 | 0.992 | I 85% |
| 61 | 1.91 to 2.04 | 1.29 | 0.17 | 0.992 | I 85% |
| 62 | 1.92 to 2.08 | 1.21 | 0.17 | 0.991 | I 87% |
| 63 | 1.93 to 2.09 | 1.18 | 0.11 | 0.991 | I 86% |
| 64 | 1.96 to 2.13 | 1.18 | 0.14 | 0.991 | I 86% |
| 65 | 1.97 to 2.15 | 1.26 | 0.18 | 0.991 | I 86% |
| 66 | 1.98 to 2.17 | 1.33 | 0.27 | 0.991 | I 86% |
| 67 | 2.01 to 2.20 | 1.27 | 0.21 | 0.990 | I 87% |
| 68 | 2.03 to 2.23 | 1.24 | 0.17 | 0.990 | I 87% |
| 69 | 2.05 to 2.25 | 1.20 | 0.27 | 0.990 | I 87% |
| 70 | 2.10 to 2.27 | 1.22 | 0.19 | 0.990 | I 87% |
| 71 | 2.12 to 2.29 | 1.24 | 0.18 | 0.990 | I 86% |
| 72 | 2.14 to 2.31 | 1.20 | 0.13 | 0.989 | I 86% |
| 73 | 2.19 to 2.34 | 1.20 | 0.18 | 0.989 | I 86% |
| 74 | 2.22 to 2.37 | 1.22 | 0.15 | 0.989 | I 86% |
| 75 | 2.25 to 2.41 | 1.27 | 0.17 | 0.988 | I 84% |
| 76 | 2.29 to 2.43 | 1.36 | 0.22 | 0.988 | I 84% |
| 77 | 2.33 to 2.44 | 1.21 | 0.20 | 0.988 | I 86% |
| 78 | 2.35 to 2.46 | 1.17 | 0.23 | 0.988 | I 87% |
| 79 | 2.38 to 2.49 | 1.40 | 0.26 | 0.987 | I 85% |
| 80 | 2.40 to 2.50 | 1.45 | 0.31 | 0.987 | I 85% |
| 81 | 2.44 to 2.53 | 1.37 | 0.24 | 0.987 | I 87% |
| 82 | 2.49 to 2.55 | 1.33 | 0.14 | 0.987 | I 87% |
| 83 | 2.52 to 2.57 | 1.38 | 0.13 | 0.986 | I 86% |
| 84 | 2.56 to 2.59 | 1.31 | 0.21 | 0.986 | I 84% |
| 85 | 2.58 to 2.62 | 1.33 | 0.32 | 0.986 | I 83% |
| 86 | 2.63 to 2.69 | 1.04 | 0.34 | 0.985 | I 83% |
| 87 | 2.66 to 2.72 | 1.01 | 0.12 | 0.985 | I 77% |
| 88 | 2.72 to 2.83 | 1.06 | 0.17 | 0.984 | I 73% |
| 89 | 2.76 to 2.84 | 1.05 | 0.25 | 0.983 | I 68% |
| 90 | 2.81 to 2.89 | 1.18 | 0.24 | 0.983 | I 72% |
| 91 | 2.83 to 2.90 | 1.07 | 0.14 | 0.983 | I 76% |
| 92 | 2.85 to 2.92 | 1.16 | 0.20 | 0.982 | I 78% |
| 93 | 2.88 to 2.95 | 1.11 | 0.10 | 0.982 | I 77% |
| 94 | 2.91 to 2.98 | 1.11 | 0.18 | 0.982 | I 77% |
| 95 | 2.95 to 3.02 | 1.20 | 0.13 | 0.981 | I 72% |
| 96 | 2.97 to 3.06 | 1.17 | 0.15 | 0.981 | I 70% |
| 97 | 3.00 to 3.08 | 1.28 | 0.25 | 0.981 | I 68% |
| 98 | 3.05 to 3.11 | 1.03 | 0.13 | 0.980 | I 68% |
| 99 | 3.06 to 3.14 | 1.18 | 0.17 | 0.980 | I 68% |
| 100 | 3.08 to 3.17 | 1.10 | 0.18 | 0.979 | I 70% |
| 101 | 3.10 to 3.18 | 1.18 | 0.16 | 0.979 | I 70% |
| 102 | 3.12 to 3.22 | 1.12 | 0.19 | 0.979 | I 66% |
| 103 | 3.13 to 3.24 | 1.18 | 0.17 | 0.979 | I 67% |
| 104 | 3.16 to 3.29 | 1.03 | 0.18 | 0.978 | I 70% |
| 105 | 3.21 to 3.33 | 1.01 | 0.23 | 0.978 | I 68% |
| 106 | 3.22 to 3.39 | 1.00 | 0.26 | 0.977 | I 60% |
| 107 | 3.26 to 3.49 | 1.10 | 0.19 | 0.976 | I 66% |
| 108 | 3.28 to 3.52 | 1.12 | 0.16 | 0.976 | I 68% |
| 109 | 3.33 to 3.56 | 0.99 | 0.24 | 0.975 | I 63% |
| 110 | 3.37 to 3.60 | 1.09 | 0.12 | 0.975 | I 52% |
| 111 | 3.40 to 3.63 | 1.05 | 0.14 | 0.974 | I 56% |
| 112 | 3.41 to 3.64 | 1.01 | 0.13 | 0.974 | I 56% |
| 113 | 3.42 to 3.67 | 0.94 | 0.14 | 0.974 | I 55% |
| 114 | 3.44 to 3.69 | 0.92 | 0.08 | 0.973 | I 54% |
| 115 | 3.45 to 3.71 | 0.95 | 0.13 | 0.973 | I 54% |
| 116 | 3.48 to 3.74 | 0.97 | 0.19 | 0.973 | I 52% |
| 117 | 3.55 to 3.76 | 1.07 | 0.13 | 0.972 | I 56% |
| 118 | 3.64 to 3.77 | 1.02 | 0.08 | 0.971 | I 59% |
| 119 | 3.66 to 3.81 | 0.95 | 0.10 | 0.971 | I 57% |
| 120 | 3.75 to 3.84 | 0.59 | 0.37 | 0.970 | I 52% |
| 121 | 3.82 to 4.01 | 0.79 | 0.21 | 0.968 | I 44% |
| 122 | 3.85 to 4.03 | 0.89 | 0.13 | 0.968 | I 44% |
| 123 | 3.87 to 4.08 | 0.94 | 0.22 | 0.967 | I 43% |
| 124 | 3.90 to 4.08 | 0.91 | 0.17 | 0.967 | I 43% |
| 125 | 3.92 to 4.10 | 1.09 | 0.34 | 0.966 | I 44% |
| 126 | 3.97 to 4.15 | 0.82 | 0.16 | 0.966 | I 45% |
| 127 | 4.01 to 4.18 | 0.96 | 0.12 | 0.965 | I 45% |
| 128 | 4.04 to 4.19 | 0.97 | 0.13 | 0.965 | I 46% |
| 129 | 4.08 to 4.23 | 1.03 | 0.17 | 0.964 | I 45% |
| 130 | 4.11 to 4.27 | 0.90 | 0.21 | 0.964 | I 44% |
| 131 | 4.14 to 4.30 | 0.79 | 0.22 | 0.963 | I 45% |
| 132 | 4.16 to 4.36 | 0.74 | 0.18 | 0.962 | I 43% |
| 133 | 4.18 to 4.41 | 0.65 | 0.18 | 0.961 | I 42% |
| 134 | 4.25 to 4.45 | 0.61 | 0.14 | 0.960 | I 44% |
| 135 | 4.35 to 4.54 | 0.62 | 0.11 | 0.959 | I 46% |
| 136 | 4.38 to 4.61 | 0.51 | 0.21 | 0.958 | I 54% |
| 137 | 4.53 to 4.73 | 0.49 | 0.13 | 0.956 | I 60% |
| 138 | 4.60 to 4.79 | 0.58 | 0.08 | 0.955 | I 59% |
| 139 | 4.69 to 4.97 | 0.41 | 0.06 | 0.952 | I 81% |
| 140 | 5.20 to 5.35 | 0.70 | 0.04 | 0.943 | Mn 76% |
| 141 | 5.34 to 5.42 | −0.15 | 0.05 | 0.941 | I 93% |
| 142 | 5.41 to 5.60 | 0.68 | 0.05 | 0.938 | Mn 77% |
| 143 | 5.47 to 5.66 | 0.58 | 0.03 | 0.937 | Mn 79% |
| 144 | 5.51 to 5.77 | 0.59 | 0.04 | 0.936 | Mn 79% |

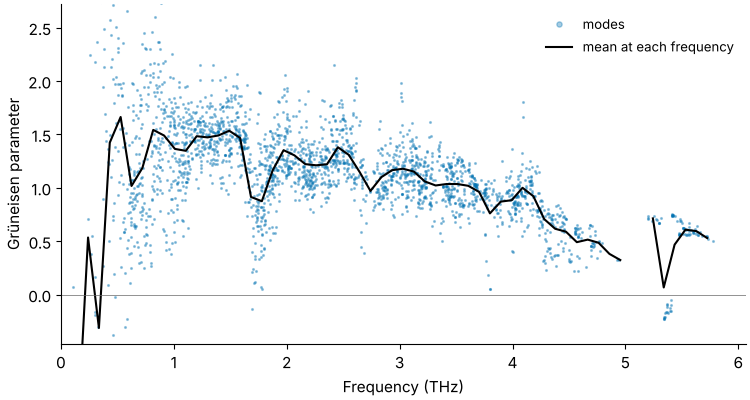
The volume Grüneisen parameters of 2,500 modes of S11 picked at random from the mesh, of which 35 lie outside the plot. A positive one softens as the crystal swells. Modes with a negative one hold 1.9% of the heat capacity at 300 K.

#### Expansion to first order

Warming at a fixed cell builds up a thermal pressure, positive in compression, whose slope with temperature is Σ c·γᵢ/V over the modes, where c is a mode's heat capacity. Letting the cell yield turns that into α = S·Σ c·γ/V. At 300 K, Cv = 2.9499 k per atom and V = 35.596 Å³ per atom, so Cv/V = 1.1441 MPa/K.

| Direction | γ, weighted by heat capacity | Thermal pressure's slope (MPa/K) | α (10⁻⁶/K) |
| --- | --- | --- | --- |
| xx | 1.217 | 1.393 | 24.60 |
| yy | 1.057 | 1.210 | 30.62 |
| zz | 1.121 | 1.283 | 23.21 |
| yz | 0.062 | 0.071 | 18.95 |
| xz | −0.032 | −0.036 | −5.33 |
| xy | −0.062 | −0.071 | −7.83 |

The first three add up to a volume coefficient of 78.4×10⁻⁶/K, and the shears are engineering strains. The tensor's principal values are 16.7, 23.0, 38.7×10⁻⁶/K. Zero-point motion alone swells the static cell by 0.42% in volume. The heat capacity at constant pressure adds T·V·α·C·α, which is 0.0798 k per atom at 300 K.

| T (K) | γ = αBV/Cv | α along a (10⁻⁶/K) | along b | along c | α volume | Volume over the static one (%) | Cp (J/(K mol of atoms)) |
| --- | --- | --- | --- | --- | --- | --- | --- |
| 30 | 1.247 | 7.74 | 17.63 | 8.92 | 36.74 | 0.465 | 10.283 |
| 40 | 1.217 | 11.83 | 21.19 | 11.71 | 47.35 | 0.507 | 13.603 |
| 50 | 1.192 | 15.01 | 23.73 | 13.65 | 55.03 | 0.559 | 16.146 |
| 75 | 1.156 | 19.67 | 27.24 | 16.63 | 66.05 | 0.712 | 20.035 |
| 100 | 1.139 | 21.80 | 28.80 | 18.21 | 71.23 | 0.884 | 21.985 |
| 125 | 1.130 | 22.89 | 29.59 | 19.11 | 73.95 | 1.066 | 23.066 |
| 150 | 1.125 | 23.50 | 30.05 | 19.66 | 75.54 | 1.253 | 23.727 |
| 200 | 1.119 | 24.14 | 30.51 | 20.25 | 77.19 | 1.635 | 24.479 |
| 250 | 1.116 | 24.43 | 30.74 | 20.55 | 77.99 | 2.023 | 24.903 |
| 300 | 1.115 | 24.60 | 30.86 | 20.71 | 78.43 | 2.415 | 25.190 |
| 350 | 1.114 | 24.70 | 30.93 | 20.81 | 78.70 | 2.807 | 25.410 |
| 400 | 1.113 | 24.76 | 30.98 | 20.88 | 78.87 | 3.201 | 25.593 |
| 450 | 1.113 | 24.81 | 31.01 | 20.93 | 79.00 | 3.596 | 25.754 |
| 500 | 1.113 | 24.84 | 31.04 | 20.96 | 79.08 | 3.991 | 25.902 |
| 600 | 1.112 | 24.88 | 31.07 | 21.00 | 79.20 | 4.783 | 26.175 |

Under 30 K the mesh is too coarse for the few modes that count. By 700 K the strain from warming has passed 1.7% in the mean or 3% in one direction, and a theory of first order gives no value.

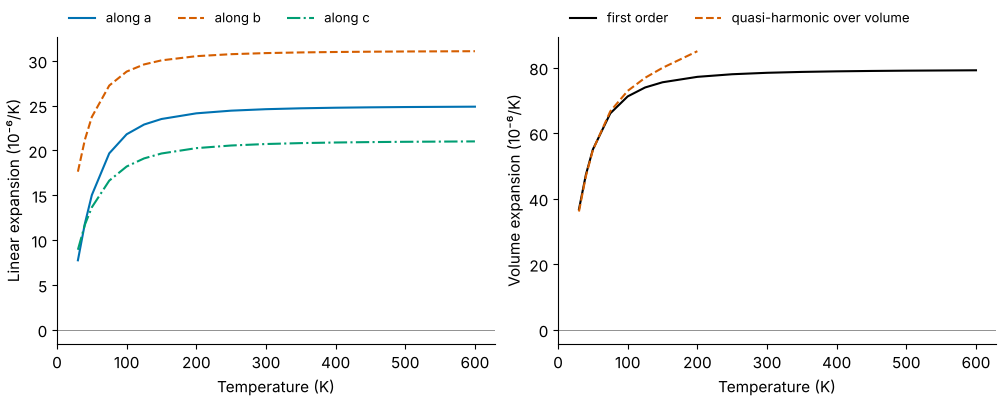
The coefficients of thermal expansion of S11, along the conventional cell's axes to first order (left) and of its volume (right). The first-order curves end before the strain from warming passes 1.7% in the mean or 3% in one direction. The quasi-harmonic curve ends where its least free energy leaves the volumes in the fit, or at 1,000 K.

#### The quasi-harmonic approximation over volume

At each of these volumes the cell's shape and the atoms were relaxed in the static potential, and the phonons were calculated again. Energies are in meV per atom, the static one being measured from the static minimum.

| Change (%) | Volume (Å³/atom) | Static energy | Static pressure (GPa) | Lowest mode (THz) | Mean (THz) | Phonons' free energy at 0 K | 300 K | 600 K | 900 K | In the fit |
| --- | --- | --- | --- | --- | --- | --- | --- | --- | --- | --- |
| −3.5 | 34.350 | 2.31 | 0.619 | 0.07i | 2.522 | 15.64 | −82.59 | −273.67 | −505.10 | no |
| −2.0 | 34.884 | 0.76 | 0.351 | 0.11i | 2.486 | 15.42 | −84.00 | −276.46 | −509.26 | yes |
| −1.0 | 35.240 | 0.18 | 0.168 | 0.12i | 2.461 | 15.27 | −84.86 | −278.12 | −511.72 | yes |
| 0.0 | 35.596 | 0.00 | 0.000 | 0.13i | 2.436 | 15.11 | −85.73 | −279.82 | −514.25 | yes |
| 1.0 | 35.952 | 0.17 | −0.155 | 0.12i | 2.413 | 14.97 | −86.60 | −281.57 | −516.90 | yes |
| 2.0 | 36.308 | 0.68 | −0.297 | 0.10i | 2.390 | 14.83 | −87.42 | −283.23 | −519.41 | yes |
| 3.5 | 36.842 | 1.99 | −0.488 | 0.08i | 2.359 | 14.63 | −88.53 | −285.44 | −522.71 | no |
| 5.0 | 37.376 | 3.90 | −0.651 | 0.07i | 2.332 | 14.47 | −89.50 | −287.35 | −525.58 | no |
| 7.0 | 38.088 | 7.19 | −0.821 | 0.07i | 2.298 | 14.25 | −91.01 | −290.34 | −530.05 | no |
| 9.5 | 38.978 | 11.75 | −0.921 | 0.07i | 2.275 | 14.11 | −92.13 | −292.57 | −533.38 | no |

Modes that are imaginary or under 0.1 THz are left out of the sums, and take their entropy with them. So the fit uses the longest run of volumes round the static one in which a real lowest mode keeps a third of its frequency, the share that is left out changes by under 0.05%, the cell relaxed, and the results lie on smooth curves.

The static energy is fitted by a third-order Birch–Murnaghan curve, which gives the calculated pressures within 0.01 GPa, and the phonons' free energy by a parabola, which misses it at 300 K by at most 0.016 meV per atom. Their sum F is least at the equilibrium volume. There B = V·∂²F/∂V², α = (∂s/∂V)/B with s the entropy, and Cp = Cv + T·V·B·α².

| T (K) | Volume (Å³/atom) | B (GPa) | α volume (10⁻⁶/K) | The same to first order | Cp (J/(K mol of atoms)) |
| --- | --- | --- | --- | --- | --- |
| 0 | 35.7439 | 15.9 | 0.0 | 0.0 | 0.000 |
| 50 | 35.7930 | 15.9 | 54.8 | 55.0 | 16.205 |
| 75 | 35.8482 | 15.7 | 66.7 | 66.1 | 20.085 |
| 100 | 35.9112 | 15.5 | 72.9 | 71.2 | 22.027 |
| 125 | 35.9784 | 15.3 | 76.9 | 74.0 | 23.106 |
| 150 | 36.0493 | 15.1 | 79.9 | 75.5 | 23.770 |
| 200 | 36.1981 | 14.6 | 85.0 | 77.2 | 24.546 |

By 250 K the least free energy has left the volumes in the fit, and no value is given.

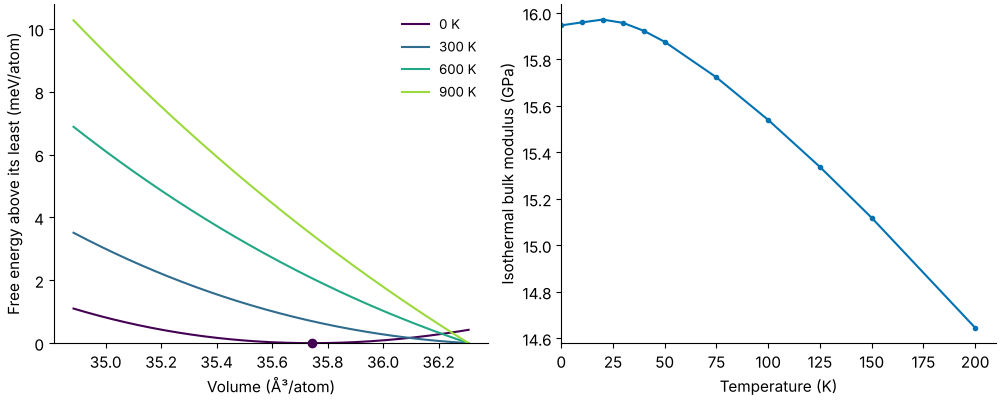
The fitted quasi-harmonic free energy of S11 against volume, each curve measured from its own lowest value, with a dot on each minimum that lies inside the range (left). The bulk modulus is the curvature at the minimum (right).

#### Error bars

The first-order calculation was repeated with a supercell of 192 atoms, a mesh of 14×6×2 and strains of ±1.0%. Its lowest mode is 0.22i THz. At 300 K the two runs give the following.

| Run | α along a (10⁻⁶/K) | along b | along c | α volume | γ = αBV/Cv | Static B (GPa) | Cp (J/(K mol of atoms)) | Entropy (J/(K mol of atoms)) |
| --- | --- | --- | --- | --- | --- | --- | --- | --- |
| Main | 24.60 | 30.86 | 20.71 | 78.43 | 1.11 | 16.26 | 25.19 | 52.90 |
| Repeated | 24.77 | 29.07 | 25.57 | 81.45 | 1.17 | 16.37 | 25.24 | 52.88 |

The route over volume ends at 200 K, so the two theories' difference there is carried to 300 K in proportion to the temperature.

The potential was tested against r²SCAN+rVV10 (with parallel spins, and U = 1.80 eV on Mn, from the calculation of U) in a cell of 48 atoms of S11, at rest and with every atom moved at random by about 0.06 Å along each axis, one way and then the opposite way. The part of the forces that changes sign is harmonic, and the part that keeps its sign is anharmonic.

| Part | DFT's rms force (eV/Å) | The potential's over DFT's, by least squares | Rms miss |
| --- | --- | --- | --- |
| Harmonic | 0.2080 | 0.96 | 8% |
| Anharmonic | 0.0321 | 1.04 | 13% |

Scaling each set of constants to match DFT gives a further row. The expansion goes as the cubic constants over the square of the harmonic ones, γ as their plain ratio, B as the harmonic ones, and the entropy as −1.5R times their logarithm.

| Value | Source | Arithmetic | Change |
| --- | --- | --- | --- |
| Volume expansion, first order (10⁻⁶/K) | supercell, mesh and strain | 81.45 − 78.43 | 3.02 |
| Volume expansion, first order (10⁻⁶/K) | the two theories | (85.02 − 77.19) × 300/200 | 11.74 |
| Volume expansion, first order (10⁻⁶/K) | the overall force ratio to DFT | 78.43 × (0.96²/1.04 − 1) | −8.93 |
| Grüneisen parameter, αBV/Cv | supercell, mesh and strain | 1.17 − 1.11 | 0.06 |
| Grüneisen parameter, αBV/Cv | the two theories | 11.74 × 0.0142, which is BV/Cv in 10⁶ K | 0.17 |
| Grüneisen parameter, αBV/Cv | the overall force ratio to DFT | 1.11 × (0.96/1.04 − 1) | −0.09 |
| Cp (J/(K mol of atoms)) | supercell, mesh and strain | 25.24 − 25.19 | 0.05 |
| Cp (J/(K mol of atoms)) | the expansion's bar | 2 × 15.06/78.43 × 0.66, which is Cp − Cv | 0.25 |
| Vibrational entropy (J/(K mol of atoms)) | supercell, mesh and strain | 52.88 − 52.90 | −0.02 |
| Vibrational entropy (J/(K mol of atoms)) | the overall force ratio to DFT | 1.5R × ln 0.96 | −0.51 |
| Static bulk modulus (GPa) | supercell, mesh and strain | 16.37 − 16.26 | 0.11 |
| Static bulk modulus (GPa) | the overall force ratio to DFT | 16.26 × (1/0.96 − 1) | 0.68 |

A value's bar is the root of the sum of the squares of its changes, and at least one in the last place that is printed.

### The polymorph's values

| At 300 K | Value | Error bar | The bar covers |
| --- | --- | --- | --- |
| Volume expansion, first order (10⁻⁶/K) | 78.4 | ±15.1 | supercell, mesh and strain; the two theories; the overall force ratio to DFT |
| Grüneisen parameter, αBV/Cv | 1.11 | ±0.20 | supercell, mesh and strain; the two theories; the overall force ratio to DFT |
| Cp (J/(K mol of atoms)) | 25.19 | ±0.25 | supercell, mesh and strain; the expansion's bar |
| Vibrational entropy (J/(K mol of atoms)) | 52.90 | ±0.51 | supercell, mesh and strain; the overall force ratio to DFT |
| Static bulk modulus (GPa) | 16.3 | ±0.7 | supercell, mesh and strain; the overall force ratio to DFT |
| Cp (J/(g K)) | 0.220 | ±0.002 | supercell, mesh and strain; the expansion's bar |
| Debye temperature of the hot limit, from the mean square frequency (K) | 171 | not calculated | nothing |

The linear expansion of S11 at 300 K, to first order and in 10⁻⁶/K, is:

| Run | Along a | Along b | Along c | Least principal value | Middle | Greatest |
| --- | --- | --- | --- | --- | --- | --- |
| Main | 24.6 | 30.9 | 20.7 | 16.7 | 23.0 | 38.7 |
| Repeated with other settings | 24.8 | 29.1 | 25.6 | 18.8 | 24.5 | 38.1 |

As a test, six supercells were drawn from the harmonic phonons' own distribution of displacements, with zero-point motion. This is the rms force that the harmonic constants miss in them, as a share of the whole, at the first of 100, 300 and 600 K where it passes 40%. A large share need not shift an element's mean frequency much.

| T (K) | All atoms of S11 | Mn | Sr | Ag | I |
| --- | --- | --- | --- | --- | --- |
| 300 | 43% | 42% | 35% | 59% | 40% |

No bar covers anharmonicity beyond the quasi-harmonic level or the functional's error. The test against DFT enters only as overall ratios of the forces in a fixed cell, and strains nothing, so the potential's error can be far over these bars, most of all in the bulk modulus. For these phonons DFT's structure of S11 was relaxed afresh in the learned potential, which changed it by −1.2% in volume and up to 0.32 Å in an atom's place. The phonons are those of the result, which can differ from the search's structure too. With the force constants interpolated between the supercell's own wave vectors, S11 has imaginary modes down to 0.17i THz, which are left out of any sum that meets them. At q = (0, 1/4, 1/2) in the conventional cell's reciprocal axes, interpolation gives 0.17i THz, and a supercell that holds that wave vector gives 0.13 THz. So that mode is an artefact of the interpolation. The potential has no spins, so magnetic order, its heat capacity and its coupling to the lattice are left out. In S11 43% of the rms force at 300 K isn't harmonic, so its values at that temperature and above are rough. No separate long-range electric term is added to the phonons, so the splitting of longitudinal from transverse optical modes is missing at Γ and rough near it. Values above room temperature assume that the phase survives.

## Inelastic neutron scattering of polymorph S11

The phonons here are calculated in the learned interatomic potential that was used for the structure search.

A neutron that creates a phonon loses that phonon's energy, so the scattering at each momentum transfer Q maps the spectrum. For one mode of angular frequency ω and eigenvector e, the strength is |Σ b·exp(−Q·U·Q/2)·(Q·e)/√m|²·(n + 1)·ħ/(2ω). Σ runs over the primitive cell's N atoms, b is the natural element's coherent scattering length in pymatgen's table, U the atom's mean square displacement, m its mass and n the mode's occupation. The dynamical matrix is taken at Q with the atoms' positions in its phases, so e already holds the phase factor through which the atoms interfere. S(Q, E) is the sum of the strengths in an energy bin, averaged over the directions of Q, and divided by N and by the bin's width. Modes under 0.1 THz are left out.

### Polymorph S11

The phonons are the learned potential's, from a supercell of 384 atoms. In each of 40 shells of Q, 0.25 1/Å thick, 100 vectors were drawn at random. The table gives S(Q, E) in thousandths of fm² per meV and atom, averaged over ranges of Q in 1/Å. Empty rows are skipped. Below the optical modes the scattering comes from few of the vectors, and is the least sure. Warming fills the low modes, but its thermal factor also weakens every one-phonon line, so the warm spectrum can lie under the cold one at high energies.

| Energy (meV) | 20 K, Q 0 to 2 | 20 K, Q 2 to 4 | 20 K, Q 4 to 6 | 20 K, Q 6 to 8 | 20 K, Q 8 to 10 | 300 K, Q 2 to 10 |
| --- | --- | --- | --- | --- | --- | --- |
| 0.0 to 0.6 | 2.4 | 33.5 | 124.5 | 139.7 | 241.1 | 412.2 |
| 0.6 to 1.2 | 12.3 | 61.4 | 192.8 | 371.1 | 511.3 | 663.0 |
| 1.2 to 1.9 | 15.0 | 139.5 | 363.5 | 637.1 | 794.6 | 746.1 |
| 1.9 to 2.5 | 13.8 | 139.6 | 354.5 | 587.9 | 858.3 | 699.1 |
| 2.5 to 3.1 | 13.7 | 139.3 | 356.1 | 616.2 | 871.8 | 684.3 |
| 3.1 to 3.7 | 9.3 | 97.0 | 240.2 | 410.1 | 627.5 | 496.4 |
| 3.7 to 4.3 | 8.3 | 82.1 | 195.1 | 352.5 | 521.6 | 420.8 |
| 4.3 to 5.0 | 7.7 | 66.7 | 166.3 | 292.0 | 425.9 | 330.5 |
| 5.0 to 5.6 | 7.6 | 66.6 | 163.2 | 292.2 | 436.0 | 333.2 |
| 5.6 to 6.2 | 8.0 | 62.9 | 162.4 | 297.5 | 430.9 | 310.1 |
| 6.2 to 6.8 | 6.7 | 51.6 | 129.5 | 235.5 | 346.2 | 219.0 |
| 6.8 to 7.4 | 5.9 | 42.5 | 109.8 | 188.4 | 274.9 | 156.3 |
| 7.4 to 8.1 | 7.5 | 50.4 | 133.2 | 229.0 | 326.3 | 194.6 |
| 8.1 to 8.7 | 5.8 | 34.5 | 87.9 | 161.8 | 231.2 | 138.7 |
| 8.7 to 9.3 | 5.4 | 35.1 | 97.1 | 166.6 | 237.2 | 136.9 |
| 9.3 to 9.9 | 4.5 | 30.2 | 74.0 | 132.9 | 191.8 | 97.8 |
| 9.9 to 10.6 | 4.4 | 28.4 | 71.1 | 129.0 | 181.1 | 89.1 |
| 10.6 to 11.2 | 3.2 | 18.8 | 51.4 | 86.1 | 127.1 | 54.5 |
| 11.2 to 11.8 | 2.8 | 16.0 | 40.6 | 76.7 | 114.7 | 47.3 |
| 11.8 to 12.4 | 4.1 | 25.5 | 63.8 | 111.8 | 168.6 | 67.9 |
| 12.4 to 13.0 | 4.0 | 24.5 | 62.6 | 120.7 | 169.1 | 65.2 |
| 13.0 to 13.7 | 3.4 | 20.9 | 54.6 | 95.7 | 143.8 | 53.5 |
| 13.7 to 14.3 | 3.0 | 19.0 | 44.9 | 79.8 | 113.0 | 41.9 |
| 14.3 to 14.9 | 3.6 | 19.6 | 55.9 | 93.7 | 134.1 | 52.5 |
| 14.9 to 15.5 | 3.1 | 15.6 | 43.4 | 73.8 | 118.8 | 43.0 |
| 15.5 to 16.1 | 2.6 | 12.8 | 35.5 | 59.3 | 93.3 | 32.4 |
| 16.1 to 16.8 | 2.9 | 15.5 | 40.3 | 69.4 | 106.5 | 34.2 |
| 16.8 to 17.4 | 3.1 | 17.7 | 42.8 | 80.1 | 117.1 | 37.7 |
| 17.4 to 18.0 | 1.9 | 12.5 | 28.4 | 57.2 | 76.9 | 27.2 |
| 18.0 to 18.6 | 1.4 | 8.5 | 20.0 | 38.2 | 57.1 | 18.5 |
| 18.6 to 19.2 | 1.1 | 5.0 | 12.5 | 22.3 | 34.1 | 7.8 |
| 19.2 to 19.9 | 0.9 | 3.8 | 9.1 | 17.8 | 24.9 | 5.5 |
| 19.9 to 20.5 | 0.3 | 1.0 | 2.5 | 4.9 | 6.7 | 1.4 |
| 20.5 to 21.1 | 0.0 | 0.1 | 0.4 | 0.5 | 1.0 | 0.2 |
| 21.1 to 21.7 | 0.1 | 1.4 | 3.9 | 6.3 | 9.0 | 2.7 |
| 21.7 to 22.3 | 0.5 | 2.8 | 7.3 | 12.5 | 19.8 | 4.2 |
| 22.3 to 23.0 | 0.4 | 4.6 | 12.3 | 20.8 | 30.9 | 10.3 |
| 23.0 to 23.6 | 0.2 | 2.3 | 5.4 | 9.8 | 18.4 | 5.2 |
| 23.6 to 24.2 | 0.1 | 0.4 | 1.1 | 2.0 | 3.2 | 1.0 |

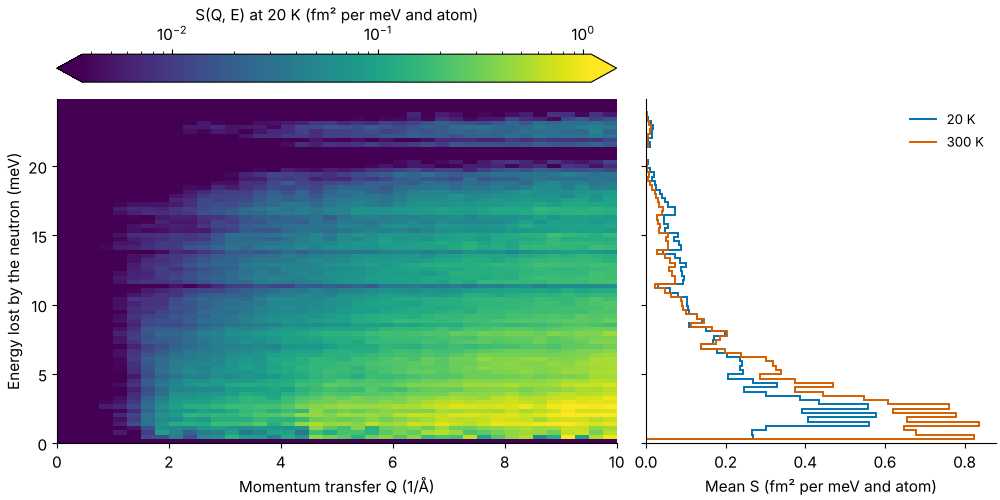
The coherent one-phonon scattering by a powder of S11 at 20 K (left, on a logarithmic scale), and its mean over Q from 2 to 10 1/Å at two temperatures (right). The speckle comes from sampling 100 vectors in each shell of Q.

These are the peaks of the mean spectrum at 20 K. A peak is a bin, 0.31 meV wide, that stands over three combined standard errors above the dip between it and any higher one. The search starts after the first bin that lies wholly above 0.1 THz, and at most the ten highest are listed.

| Energy (meV) | THz | S (fm² per meV and atom) | Standard error of S over ten batches of directions |
| --- | --- | --- | --- |
| 1.4 | 0.34 | 0.5610 | ±0.0119 |
| 2.0 | 0.49 | 0.5786 | ±0.0097 |
| 2.6 | 0.64 | 0.5580 | ±0.0081 |
| 4.2 | 1.01 | 0.3285 | ±0.0049 |
| 5.1 | 1.24 | 0.2423 | ±0.0031 |
| 7.9 | 1.91 | 0.1987 | ±0.0029 |
| 8.8 | 2.14 | 0.1404 | ±0.0025 |
| 11.9 | 2.89 | 0.0946 | ±0.0012 |
| 12.9 | 3.11 | 0.1011 | ±0.0018 |
| 14.1 | 3.41 | 0.0869 | ±0.0014 |

### Limits

As a test, six supercells were drawn from the harmonic phonons' own distribution of displacements, with zero-point motion. This is the rms force that the harmonic constants miss in them, as a share of the whole, at the first of 100, 300 and 600 K where it passes 40%. A large share need not shift an element's mean frequency much.

| T (K) | All atoms of S11 | Mn | Sr | Ag | I |
| --- | --- | --- | --- | --- | --- |
| 300 | 43% | 42% | 35% | 59% | 40% |

The bars cover the sampling alone. Incoherent scattering, absorption, scattering by several phonons and the modes' widths are left out, as is which Q and E an instrument can reach. For these phonons DFT's structure of S11 was relaxed afresh in the learned potential, which changed it by −1.2% in volume and up to 0.32 Å in an atom's place. The phonons are those of the result, which can differ from the search's structure too. With the force constants interpolated between the supercell's own wave vectors, S11 has imaginary modes down to 0.17i THz, which are left out of any sum that meets them. At q = (0, 1/4, 1/2) in the conventional cell's reciprocal axes, interpolation gives 0.17i THz, and a supercell that holds that wave vector gives 0.13 THz. So that mode is an artefact of the interpolation. In S11 43% of the rms force at 300 K isn't harmonic, so its values at that temperature and above are rough. No separate long-range electric term is added to the phonons, so the splitting of longitudinal from transverse optical modes is missing at Γ and rough near it. The potential has no spins, and magnetic scattering is left out.

## Powder patterns and thermal motion of polymorph S11

DFT here is VASP in r²SCAN+rVV10.

The phonons here are calculated in the learned interatomic potential that was used for the structure search.

A powder pattern is how a laboratory would recognise the phase. The lines' places follow from the cell by Bragg's law, λ = 2d sin θ, and their strengths from the structure factor F = Σ f·exp(−2π² g·U·g)·exp(2πi g·r), summed over the atoms. Here g is the reciprocal vector of length 1/d, r an atom's place, U its tensor of mean square displacements, and f its scattering strength. For X-rays f starts at the atomic number and falls with sin θ/λ, and for neutrons it's a fixed length, which doesn't grow with the atomic number. Both come from standard tables for neutral, natural atoms. The wavelength is set to λ = 1.5406 Å (copper Kα₁) throughout.

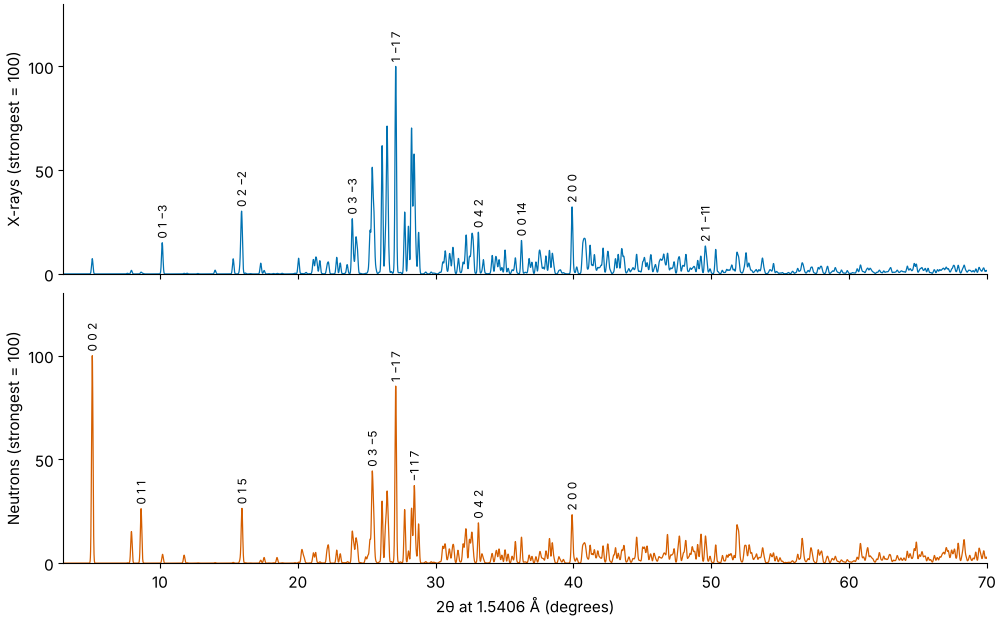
The calculated powder pattern of S11, for X-rays (top) and neutrons (bottom). Lines are given a full width of 0.12°, and some strong peaks are labelled, in the conventional cell of S11, by the reflection that adds the most at their top.

### Polymorph S11

DFT's static cell, in P1, has a = 4.481, b = 11.212 and c = 34.821 Å, with α = 98.6°, β = 90.2° and γ = 90.6°. The thermal strain comes from the learned potential's phonons in twelve strained cells. To first order it is the elastic compliance times Σ E·γ/V, where E is a mode's energy with its zero-point part, γ its Grüneisen tensor and V the volume. At 300 K that gives 0.76%, 0.94% and 0.65% along a, b and c. The cell then has a = 4.515, b = 11.317 and c = 35.044 Å, with α = 98.3°, β = 90.2° and γ = 90.7°, which is 2.4% larger in volume. The fractional coordinates are left as DFT's.

#### Thermal motion

An atom of mass m has U = Σ E·e·e*/(m·ω²), averaged over the mesh's wave vectors and summed over the branches, where E is a mode's energy with its zero-point part and e the atom's part of its eigenvector. These come from the learned potential's harmonic phonons, on a mesh of 20×8×2. A finite mesh misses a little of the longest waves' motion. At 300 K the distinct sites have the following, in Å², with B = 8π²U for the mean.

| Element and Wyckoff letter | x | y | z | Least U | Middle | Greatest | Mean U | B |
| --- | --- | --- | --- | --- | --- | --- | --- | --- |
| Mn a | 0.1338 | 0.0030 | 0.7460 | 0.0206 | 0.0263 | 0.0504 | 0.0324 | 2.56 |
| Mn a | 0.6556 | 0.1151 | 0.8457 | 0.0195 | 0.0246 | 0.0354 | 0.0265 | 2.09 |
| Mn a | 0.1557 | 0.5133 | 0.2462 | 0.0177 | 0.0245 | 0.0359 | 0.0260 | 2.05 |
| Mn a | 0.6592 | 0.6226 | 0.3451 | 0.0179 | 0.0246 | 0.0354 | 0.0259 | 2.05 |
| Sr a | 0.6381 | 0.8827 | 0.6201 | 0.0162 | 0.0314 | 0.0566 | 0.0347 | 2.74 |
| Sr a | 0.1292 | 0.2527 | 0.9679 | 0.0160 | 0.0268 | 0.0310 | 0.0246 | 1.94 |
| Sr a | 0.6343 | 0.3751 | 0.1246 | 0.0161 | 0.0257 | 0.0296 | 0.0238 | 1.88 |
| Sr a | 0.1329 | 0.7590 | 0.4670 | 0.0158 | 0.0276 | 0.0313 | 0.0249 | 1.97 |
| Ag a | 0.1224 | 0.2162 | 0.5560 | 0.0408 | 0.0736 | 0.1627 | 0.0924 | 7.29 |
| Ag a | 0.4810 | 0.4319 | 0.5387 | 0.0431 | 0.0642 | 0.1084 | 0.0719 | 5.68 |
| Ag a | 0.6108 | 0.6160 | 0.6729 | 0.0314 | 0.0431 | 0.0702 | 0.0482 | 3.81 |
| Ag a | 0.8650 | 0.5134 | 0.8953 | 0.0270 | 0.0338 | 0.1072 | 0.0560 | 4.42 |
| Ag a | 0.0039 | 0.6943 | 0.0574 | 0.0287 | 0.0911 | 0.2471 | 0.1223 | 9.66 |
| Ag a | 0.4575 | 0.9382 | 0.0403 | 0.0293 | 0.0872 | 0.2086 | 0.1084 | 8.56 |
| Ag a | 0.3908 | 0.1087 | 0.1960 | 0.0275 | 0.0332 | 0.0994 | 0.0534 | 4.22 |
| Ag a | 0.8588 | 0.0212 | 0.3923 | 0.0265 | 0.0369 | 0.0875 | 0.0503 | 3.97 |
| I a | 0.6281 | 0.4667 | 0.9654 | 0.0222 | 0.0239 | 0.0297 | 0.0252 | 1.99 |
| I a | 0.1396 | 0.9668 | 0.5579 | 0.0204 | 0.0273 | 0.0385 | 0.0287 | 2.27 |
| I a | 0.1206 | 0.5167 | 0.7677 | 0.0332 | 0.0394 | 0.0563 | 0.0430 | 3.39 |
| I a | 0.6293 | 0.6708 | 0.5313 | 0.0173 | 0.0243 | 0.0327 | 0.0248 | 1.96 |
| I a | 0.1430 | 0.0656 | 0.6710 | 0.0165 | 0.0310 | 0.0621 | 0.0365 | 2.88 |
| I a | 0.6318 | 0.8303 | 0.7268 | 0.0213 | 0.0229 | 0.1304 | 0.0582 | 4.59 |
| I a | 0.8565 | 0.4153 | 0.6975 | 0.0307 | 0.0388 | 0.0493 | 0.0396 | 3.13 |
| I a | 0.1368 | 0.6588 | 0.6241 | 0.0209 | 0.0274 | 0.0312 | 0.0265 | 2.09 |
| I a | 0.6338 | 0.1764 | 0.7702 | 0.0180 | 0.0236 | 0.0260 | 0.0226 | 1.78 |
| I a | 0.1337 | 0.9444 | 0.8228 | 0.0211 | 0.0234 | 0.0282 | 0.0242 | 1.91 |
| I a | 0.5392 | 0.6307 | 0.8408 | 0.0246 | 0.0403 | 0.0425 | 0.0358 | 2.83 |
| I a | 0.6263 | 0.3148 | 0.6022 | 0.0282 | 0.0550 | 0.0655 | 0.0496 | 3.91 |
| I a | 0.1386 | 0.2924 | 0.8675 | 0.0200 | 0.0223 | 0.0311 | 0.0245 | 1.93 |
| I a | 0.6322 | 0.0578 | 0.9207 | 0.0192 | 0.0234 | 0.0287 | 0.0238 | 1.88 |
| I a | 0.9858 | 0.8224 | 0.9927 | 0.0286 | 0.0403 | 0.0928 | 0.0539 | 4.26 |
| I a | 0.2421 | 0.7268 | 0.9128 | 0.0242 | 0.0270 | 0.0485 | 0.0332 | 2.62 |
| I a | 0.6335 | 0.9719 | 0.4632 | 0.0236 | 0.0259 | 0.0286 | 0.0261 | 2.06 |
| I a | 0.1345 | 0.4562 | 0.0601 | 0.0172 | 0.0233 | 0.0263 | 0.0223 | 1.76 |
| I a | 0.0675 | 0.0109 | 0.2582 | 0.0274 | 0.0436 | 0.0523 | 0.0411 | 3.25 |
| I a | 0.6275 | 0.1696 | 0.0323 | 0.0183 | 0.0235 | 0.0262 | 0.0227 | 1.79 |
| I a | 0.1421 | 0.5717 | 0.1713 | 0.0168 | 0.0235 | 0.0284 | 0.0229 | 1.81 |
| I a | 0.6392 | 0.3379 | 0.2247 | 0.0197 | 0.0222 | 0.0315 | 0.0245 | 1.93 |
| I a | 0.7842 | 0.9089 | 0.1873 | 0.0256 | 0.0295 | 0.0561 | 0.0371 | 2.93 |
| I a | 0.1276 | 0.1599 | 0.1275 | 0.0222 | 0.0237 | 0.0299 | 0.0253 | 2.00 |
| I a | 0.6419 | 0.6851 | 0.2697 | 0.0173 | 0.0214 | 0.0234 | 0.0207 | 1.63 |
| I a | 0.1370 | 0.4508 | 0.3216 | 0.0173 | 0.0214 | 0.0228 | 0.0205 | 1.62 |
| I a | 0.5302 | 0.1294 | 0.3359 | 0.0261 | 0.0372 | 0.0450 | 0.0361 | 2.85 |
| I a | 0.5294 | 0.8072 | 0.1023 | 0.0278 | 0.0426 | 0.0842 | 0.0515 | 4.07 |
| I a | 0.1414 | 0.7985 | 0.3666 | 0.0198 | 0.0214 | 0.0305 | 0.0239 | 1.89 |
| I a | 0.6351 | 0.5638 | 0.4198 | 0.0169 | 0.0231 | 0.0276 | 0.0226 | 1.78 |
| I a | 0.0046 | 0.3273 | 0.4887 | 0.0285 | 0.0417 | 0.0746 | 0.0483 | 3.81 |
| I a | 0.2497 | 0.2300 | 0.4085 | 0.0253 | 0.0266 | 0.0437 | 0.0319 | 2.52 |

| T (K) | Mean U of Mn | Mean U of Sr | Mean U of Ag | Mean U of I |
| --- | --- | --- | --- | --- |
| 0 | 0.0033 | 0.0026 | 0.0041 | 0.0024 |
| 100 | 0.0099 | 0.0094 | 0.0254 | 0.0110 |
| 200 | 0.0187 | 0.0181 | 0.0503 | 0.0215 |
| 300 | 0.0277 | 0.0270 | 0.0754 | 0.0321 |
| 400 | 0.0368 | 0.0359 | 0.1004 | 0.0428 |
| 600 | 0.0551 | 0.0538 | 0.1505 | 0.0641 |
| 900 | 0.0825 | 0.0806 | 0.2257 | 0.0960 |

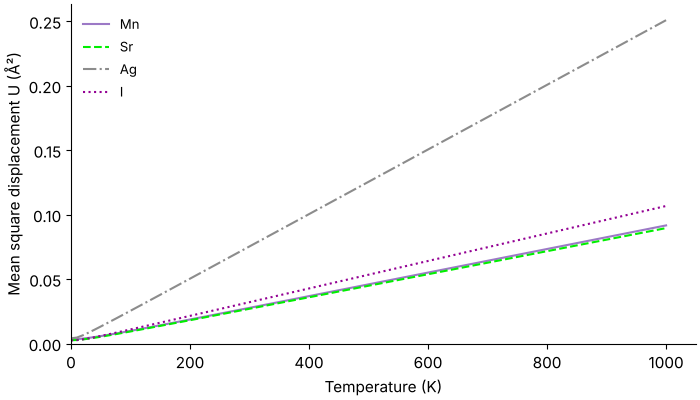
The harmonic mean square displacement along one direction in S11, averaged over directions and over each element's atoms. What remains at 0 K is zero-point motion.

#### The strongest X-ray line, worked through

For 0 1 −11, d = 3.1555 Å, so 2θ = 28.26° and sin θ/λ = 0.1585 per Å. Each element's sum is over its atoms in the calculated cell of 48, and holds their phases and thermal factors.

| Element | f (electrons) | Sum, real part | Imaginary part |
| --- | --- | --- | --- |
| Mn | 20.45 | 1.418 | −3.555 |
| Sr | 31.79 | 0.352 | −0.877 |
| Ag | 40.66 | −0.007 | −0.363 |
| I | 45.11 | 7.003 | −19.199 |

Adding f times each sum gives |F| = 1044.0 electrons. The line's strength is |F|² times the number of equivalent reflections, 2, times the Lorentz and polarisation factor (1 + cos²2θ)/(sin²θ·cos θ) = 30.7. Neutrons have the same form without the factor 1 + cos²2θ.

#### Lines

From 2θ = 3.1° to 70°, 431 distinct reflections reach 1% of the strongest for X-rays or for neutrons. These are the 150 strongest. Reflections that overlap are listed apart.

| h k l | d (Å) | 2θ (°) | Equivalents | X-ray F (electrons) | X-ray strength (strongest = 100) | Neutron F (fm) | Neutron strength (strongest = 100) |
| --- | --- | --- | --- | --- | --- | --- | --- |
| 0 0 2 | 17.3395 | 5.09 | 2 | 59.8 | 10.8 | 37.0 | 100.0 |
| 0 1 −1 | 11.1352 | 7.93 | 2 | 45.0 | 2.5 | 22.5 | 15.2 |
| 0 1 1 | 10.2343 | 8.63 | 2 | 34.8 | 1.3 | 32.1 | 26.2 |
| 0 1 −3 | 8.6925 | 10.17 | 2 | 168.2 | 21.3 | 4.7 | 0.4 |
| 0 0 6 | 5.7798 | 15.32 | 2 | 180.6 | 10.7 | 6.5 | 0.3 |
| 0 2 −2 | 5.5676 | 15.91 | 2 | 305.8 | 28.3 | 19.7 | 3.0 |
| 0 1 5 | 5.5497 | 15.96 | 2 | 266.9 | 21.4 | 57.0 | 24.5 |
| 0 2 2 | 5.1171 | 17.32 | 2 | 172.7 | 7.6 | 14.8 | 1.4 |
| 0 2 4 | 4.4223 | 20.06 | 2 | 242.6 | 11.1 | 9.6 | 0.4 |
| 1 0 −2 | 4.3757 | 20.28 | 2 | 42.3 | 0.3 | 30.4 | 4.4 |
| 1 −1 1 | 4.1997 | 21.14 | 2 | 233.8 | 9.2 | 32.0 | 4.5 |
| 1 1 −1 | 4.1685 | 21.30 | 2 | 227.9 | 8.6 | 32.4 | 4.5 |
| −1 1 1 | 4.1514 | 21.39 | 2 | 212.9 | 7.5 | 6.0 | 0.2 |
| 1 1 1 | 4.1104 | 21.60 | 2 | 231.6 | 8.7 | 8.8 | 0.3 |
| 1 0 −4 | 4.0145 | 22.13 | 2 | 181.3 | 5.0 | 25.0 | 2.5 |
| 1 0 4 | 3.9945 | 22.24 | 2 | 189.9 | 5.5 | 33.2 | 4.3 |
| −1 1 3 | 3.8924 | 22.83 | 2 | 285.3 | 11.7 | 40.9 | 6.3 |
| 1 1 3 | 3.8497 | 23.09 | 2 | 214.1 | 6.4 | 32.5 | 3.9 |
| 0 3 −1 | 3.7694 | 23.58 | 2 | 209.0 | 5.9 | 6.4 | 0.1 |
| 0 3 −3 | 3.7117 | 23.96 | 2 | 541.3 | 38.1 | 65.1 | 14.5 |
| 0 2 −8 | 3.6947 | 24.07 | 2 | 248.8 | 8.0 | 50.5 | 8.6 |
| 1 −1 5 | 3.6761 | 24.19 | 2 | 208.2 | 5.5 | 27.0 | 2.4 |
| 1 1 −5 | 3.6704 | 24.23 | 2 | 392.2 | 19.5 | 52.2 | 9.1 |
| 0 3 1 | 3.6557 | 24.33 | 2 | 353.4 | 15.7 | 48.0 | 7.6 |
| 1 −2 2 | 3.5253 | 25.24 | 2 | 435.5 | 22.1 | 54.3 | 9.1 |
| −1 1 5 | 3.5216 | 25.27 | 2 | 263.3 | 8.1 | 23.4 | 1.7 |
| 0 3 −5 | 3.5041 | 25.40 | 2 | 768.0 | 67.8 | 112.4 | 38.6 |
| 0 1 9 | 3.4922 | 25.49 | 2 | 358.3 | 14.7 | 64.7 | 12.7 |
| 1 2 −2 | 3.4886 | 25.51 | 2 | 356.6 | 14.5 | 45.1 | 6.2 |
| 1 1 5 | 3.4833 | 25.55 | 2 | 385.5 | 16.9 | 36.7 | 4.1 |
| −1 2 2 | 3.4083 | 26.12 | 2 | 896.1 | 87.0 | 94.8 | 26.0 |
| 1 −2 4 | 3.3780 | 26.36 | 2 | 459.9 | 22.5 | 75.2 | 16.1 |
| 1 2 2 | 3.3632 | 26.48 | 2 | 969.7 | 99.0 | 104.8 | 31.0 |
| 1 2 −4 | 3.3515 | 26.57 | 2 | 433.5 | 19.6 | 69.3 | 13.5 |
| 1 1 −7 | 3.2872 | 27.10 | 2 | 839.6 | 70.7 | 123.9 | 41.5 |
| 1 −1 7 | 3.2857 | 27.12 | 2 | 873.1 | 76.3 | 128.0 | 44.2 |
| 0 2 8 | 3.2112 | 27.76 | 2 | 669.4 | 42.7 | 99.7 | 25.6 |
| −1 2 4 | 3.1803 | 28.03 | 2 | 599.2 | 33.5 | 47.9 | 5.8 |
| 0 1 −11 | 3.1555 | 28.26 | 2 | 1044.0 | 100.0 | 102.3 | 26.1 |
| 1 −2 6 | 3.1395 | 28.41 | 2 | 378.9 | 13.0 | 40.7 | 4.1 |
| 1 2 4 | 3.1387 | 28.41 | 2 | 625.4 | 35.5 | 57.9 | 8.3 |
| −1 1 7 | 3.1324 | 28.47 | 2 | 720.2 | 46.8 | 108.1 | 28.7 |
| 1 2 −6 | 3.1229 | 28.56 | 2 | 427.9 | 16.4 | 41.7 | 4.3 |
| 1 1 7 | 3.1007 | 28.77 | 2 | 570.7 | 28.8 | 87.4 | 18.4 |
| 0 1 11 | 2.9268 | 30.52 | 2 | 294.2 | 6.7 | 57.1 | 7.0 |
| 1 −3 1 | 2.9111 | 30.69 | 2 | 298.3 | 6.8 | 34.3 | 2.5 |
| −1 2 6 | 2.9073 | 30.73 | 2 | 318.5 | 7.8 | 42.8 | 3.9 |
| 1 −3 3 | 2.8824 | 31.00 | 2 | 369.7 | 10.3 | 52.6 | 5.8 |
| 1 3 −1 | 2.8763 | 31.07 | 2 | 309.8 | 7.2 | 25.1 | 1.3 |
| −1 3 1 | 2.8595 | 31.25 | 2 | 433.2 | 13.9 | 41.4 | 3.5 |
| 1 3 −3 | 2.8523 | 31.34 | 2 | 269.1 | 5.3 | 40.8 | 3.4 |
| 0 4 −2 | 2.8285 | 31.61 | 2 | 194.7 | 2.7 | 48.8 | 4.8 |
| 1 3 1 | 2.8231 | 31.67 | 2 | 363.7 | 9.5 | 34.8 | 2.4 |
| 0 3 7 | 2.7942 | 32.00 | 2 | 325.0 | 7.4 | 65.9 | 8.6 |
| 0 4 −4 | 2.7838 | 32.13 | 2 | 290.6 | 5.9 | 52.9 | 5.5 |
| 1 −3 5 | 2.7802 | 32.17 | 2 | 240.2 | 4.0 | 53.6 | 5.6 |
| −1 1 9 | 2.7751 | 32.23 | 2 | 514.0 | 18.3 | 75.6 | 11.1 |
| 0 2 10 | 2.7748 | 32.23 | 2 | 297.2 | 6.1 | 18.4 | 0.7 |
| 1 3 −5 | 2.7564 | 32.46 | 2 | 336.7 | 7.7 | 65.3 | 8.2 |
| 1 1 9 | 2.7497 | 32.54 | 2 | 301.8 | 6.2 | 48.6 | 4.5 |
| 1 0 10 | 2.7422 | 32.63 | 2 | 497.8 | 16.7 | 74.8 | 10.7 |
| −1 3 3 | 2.7396 | 32.66 | 2 | 315.8 | 6.7 | 34.7 | 2.3 |
| 0 2 −12 | 2.7334 | 32.74 | 2 | 513.3 | 17.6 | 44.9 | 3.8 |
| 1 3 3 | 2.7044 | 33.10 | 2 | 395.4 | 10.2 | 42.8 | 3.4 |
| 0 4 2 | 2.7032 | 33.11 | 2 | 538.8 | 18.9 | 92.6 | 15.9 |
| 0 4 −6 | 2.6751 | 33.47 | 2 | 394.0 | 9.9 | 32.0 | 1.9 |
| 1 −3 7 | 2.6258 | 34.12 | 2 | 439.2 | 11.8 | 46.2 | 3.7 |
| 1 3 −7 | 2.6084 | 34.35 | 2 | 398.5 | 9.6 | 42.3 | 3.1 |
| 1 2 8 | 2.6023 | 34.44 | 2 | 340.8 | 7.0 | 54.0 | 5.0 |
| 1 −2 10 | 2.5902 | 34.60 | 2 | 278.7 | 4.6 | 42.8 | 3.1 |
| 0 4 4 | 2.5586 | 35.04 | 2 | 539.7 | 16.8 | 61.8 | 6.4 |
| 0 3 9 | 2.5068 | 35.79 | 2 | 450.6 | 11.2 | 80.2 | 10.3 |
| 0 0 14 | 2.4771 | 36.24 | 2 | 662.5 | 23.5 | 89.2 | 12.5 |
| 1 0 −12 | 2.4408 | 36.79 | 2 | 421.4 | 9.2 | 48.0 | 3.5 |
| 1 0 12 | 2.4273 | 37.01 | 2 | 355.0 | 6.5 | 40.8 | 2.5 |
| 1 −4 2 | 2.4099 | 37.28 | 2 | 406.5 | 8.3 | 45.2 | 3.0 |
| 0 2 −14 | 2.3965 | 37.50 | 2 | 417.8 | 8.7 | 26.4 | 1.0 |
| 1 −4 0 | 2.3929 | 37.56 | 2 | 417.1 | 8.6 | 45.1 | 3.0 |
| 0 4 6 | 2.3883 | 37.63 | 2 | 350.4 | 6.1 | 20.5 | 0.6 |
| 1 4 0 | 2.3658 | 38.00 | 2 | 500.1 | 12.1 | 57.8 | 4.8 |
| 0 4 −10 | 2.3499 | 38.27 | 2 | 544.0 | 14.1 | 87.6 | 10.9 |
| 1 −2 12 | 2.3387 | 38.46 | 2 | 405.8 | 7.7 | 63.7 | 5.7 |
| 1 2 −12 | 2.3378 | 38.48 | 2 | 330.1 | 5.1 | 51.4 | 3.7 |
| 2 0 0 | 2.2574 | 39.90 | 2 | 955.5 | 39.6 | 113.7 | 17.0 |
| 2 −1 1 | 2.2171 | 40.66 | 2 | 594.4 | 14.7 | 69.3 | 6.1 |
| 1 4 4 | 2.2133 | 40.73 | 2 | 488.8 | 9.9 | 51.6 | 3.4 |
| 0 4 8 | 2.2112 | 40.78 | 2 | 426.4 | 7.5 | 38.1 | 1.8 |
| 2 1 −1 | 2.2078 | 40.84 | 2 | 478.5 | 9.4 | 52.7 | 3.5 |
| −1 1 13 | 2.2050 | 40.89 | 2 | 548.0 | 12.3 | 54.9 | 3.8 |
| 1 1 13 | 2.1889 | 41.21 | 2 | 608.2 | 14.9 | 65.1 | 5.3 |
| 0 4 −12 | 2.1731 | 41.52 | 2 | 565.2 | 12.7 | 68.8 | 5.8 |
| 0 5 −7 | 2.1608 | 41.77 | 2 | 289.6 | 3.3 | 63.0 | 4.8 |
| −1 2 12 | 2.1490 | 42.01 | 2 | 365.1 | 5.1 | 38.5 | 1.8 |
| 0 5 3 | 2.1419 | 42.16 | 2 | 674.7 | 17.5 | 81.1 | 7.9 |
| 0 2 −16 | 2.1270 | 42.47 | 2 | 431.0 | 7.0 | 54.7 | 3.5 |
| 2 1 −5 | 2.1247 | 42.51 | 2 | 341.9 | 4.4 | 55.4 | 3.6 |
| −1 4 6 | 2.1229 | 42.55 | 2 | 447.1 | 7.5 | 45.7 | 2.5 |
| 1 4 6 | 2.0995 | 43.05 | 2 | 406.4 | 6.0 | 42.0 | 2.0 |
| 2 0 6 | 2.0984 | 43.07 | 2 | 320.8 | 3.8 | 61.8 | 4.4 |
| 1 −4 10 | 2.0901 | 43.25 | 2 | 595.5 | 12.8 | 59.6 | 4.1 |
| 1 4 −10 | 2.0789 | 43.50 | 2 | 612.1 | 13.4 | 62.0 | 4.3 |
| 1 −3 13 | 2.0764 | 43.55 | 2 | 388.6 | 5.4 | 44.0 | 2.2 |
| 1 3 −13 | 2.0719 | 43.65 | 2 | 447.0 | 7.1 | 56.2 | 3.6 |
| 0 5 −9 | 2.0701 | 43.69 | 2 | 337.0 | 4.0 | 62.7 | 4.4 |
| 1 −5 3 | 2.0307 | 44.58 | 2 | 595.4 | 12.0 | 99.6 | 10.7 |
| 1 5 −3 | 2.0118 | 45.03 | 2 | 435.4 | 6.3 | 76.9 | 6.3 |
| 1 −5 5 | 2.0058 | 45.17 | 2 | 431.2 | 6.1 | 53.8 | 3.1 |
| −1 5 1 | 1.9985 | 45.34 | 2 | 325.2 | 3.4 | 68.9 | 5.0 |
| 1 5 −5 | 1.9889 | 45.57 | 2 | 455.9 | 6.7 | 53.5 | 3.0 |
| −1 1 15 | 1.9859 | 45.65 | 2 | 562.3 | 10.1 | 48.9 | 2.5 |
| 1 1 15 | 1.9729 | 45.96 | 2 | 406.3 | 5.2 | 32.4 | 1.1 |
| 1 −4 12 | 1.9622 | 46.23 | 2 | 450.9 | 6.3 | 42.8 | 1.9 |
| 1 0 −16 | 1.9586 | 46.32 | 2 | 431.9 | 5.8 | 34.0 | 1.2 |
| 1 4 −12 | 1.9541 | 46.43 | 2 | 443.6 | 6.1 | 36.5 | 1.3 |
| 1 0 16 | 1.9493 | 46.55 | 2 | 580.9 | 10.3 | 50.6 | 2.6 |
| 0 5 7 | 1.9387 | 46.82 | 2 | 478.1 | 6.9 | 91.7 | 8.4 |
| 2 −3 3 | 1.9380 | 46.84 | 2 | 421.2 | 5.4 | 68.7 | 4.7 |
| 2 3 −3 | 1.9196 | 47.32 | 2 | 513.9 | 7.8 | 80.7 | 6.4 |
| 2 −3 5 | 1.9054 | 47.69 | 2 | 429.6 | 5.4 | 80.6 | 6.3 |
| −2 1 9 | 1.9041 | 47.73 | 2 | 402.5 | 4.7 | 75.5 | 5.5 |
| 2 1 9 | 1.8877 | 48.17 | 2 | 482.1 | 6.6 | 85.8 | 7.0 |
| 1 −1 17 | 1.8713 | 48.61 | 2 | 259.5 | 1.9 | 69.7 | 4.5 |
| −1 3 13 | 1.8642 | 48.81 | 2 | 330.1 | 3.0 | 71.3 | 4.7 |
| −2 2 8 | 1.8571 | 49.01 | 2 | 507.2 | 7.0 | 91.9 | 7.8 |
| 0 3 15 | 1.8499 | 49.22 | 2 | 462.2 | 5.8 | 54.9 | 2.8 |
| 1 3 13 | 1.8481 | 49.27 | 2 | 389.1 | 4.1 | 78.1 | 5.6 |
| 0 4 −16 | 1.8474 | 49.29 | 2 | 374.1 | 3.8 | 79.2 | 5.7 |
| 2 1 −11 | 1.8382 | 49.55 | 2 | 636.6 | 10.8 | 69.2 | 4.3 |
| 2 2 8 | 1.8366 | 49.60 | 2 | 477.3 | 6.0 | 88.1 | 7.0 |
| 2 −1 11 | 1.8338 | 49.68 | 2 | 529.3 | 7.4 | 53.5 | 2.6 |
| 0 6 −8 | 1.8115 | 50.33 | 2 | 811.9 | 16.9 | 98.1 | 8.5 |
| 0 6 4 | 1.7728 | 51.51 | 2 | 444.3 | 4.8 | 35.7 | 1.1 |
| 0 1 19 | 1.7616 | 51.86 | 2 | 719.3 | 12.4 | 135.4 | 15.4 |
| 1 2 −18 | 1.7588 | 51.95 | 2 | 523.2 | 6.5 | 101.6 | 8.6 |
| 1 −2 18 | 1.7566 | 52.02 | 2 | 538.0 | 6.9 | 105.0 | 9.2 |
| 2 −2 12 | 1.7410 | 52.52 | 2 | 559.8 | 7.3 | 63.8 | 3.3 |
| 2 2 −12 | 1.7402 | 52.55 | 2 | 500.5 | 5.8 | 57.5 | 2.7 |
| 0 4 14 | 1.7353 | 52.71 | 2 | 467.6 | 5.1 | 55.5 | 2.5 |
| −2 4 4 | 1.7042 | 53.75 | 2 | 481.1 | 5.1 | 69.1 | 3.8 |
| 2 4 4 | 1.6816 | 54.53 | 2 | 554.6 | 6.6 | 74.6 | 4.3 |
| 1 3 −19 | 1.6248 | 56.60 | 2 | 386.8 | 2.9 | 87.4 | 5.6 |
| −1 5 11 | 1.6087 | 57.22 | 2 | 426.8 | 3.5 | 88.5 | 5.6 |
| 1 5 11 | 1.5948 | 57.76 | 2 | 438.7 | 3.6 | 89.2 | 5.6 |
| 1 −7 1 | 1.5214 | 60.84 | 2 | 463.5 | 3.6 | 94.0 | 5.8 |
| 1 7 −1 | 1.5094 | 61.37 | 2 | 420.7 | 2.9 | 87.1 | 4.9 |
| −2 1 19 | 1.3942 | 67.08 | 2 | 434.7 | 2.6 | 91.2 | 4.7 |
| 2 0 −20 | 1.3792 | 67.91 | 2 | 473.0 | 2.9 | 104.9 | 6.1 |
| 2 0 20 | 1.3711 | 68.36 | 2 | 566.3 | 4.2 | 119.9 | 7.9 |
| 1 −7 15 | 1.3524 | 69.44 | 2 | 438.4 | 2.4 | 89.7 | 4.3 |
| 1 7 −15 | 1.3466 | 69.78 | 2 | 455.8 | 2.6 | 93.9 | 4.7 |

### Limits

As a test, six supercells were drawn from the harmonic phonons' own distribution of displacements, with zero-point motion. This is the rms force that the harmonic constants miss in them, as a share of the whole, at the first of 100, 300 and 600 K where it passes 40%. A large share need not shift an element's mean frequency much.

| T (K) | All atoms of S11 | Mn | Sr | Ag | I |
| --- | --- | --- | --- | --- | --- |
| 300 | 43% | 42% | 35% | 59% | 40% |

Texture, absorption, anomalous scattering and diffuse scattering are left out. The peaks' angles have no error bar, since the learned potential's relaxed structure is too far from DFT's for their lines to be compared. The neutron pattern is the nuclei's alone, with no magnetic lines. For these phonons DFT's structure of S11 was relaxed afresh in the learned potential, which changed it by −1.2% in volume and up to 0.32 Å in an atom's place. Only the thermal motion and expansion come from the result, which can differ from the search's structure too. With the force constants interpolated between the supercell's own wave vectors, S11 has imaginary modes down to 0.17i THz, which are left out of any sum that meets them. At q = (0, 1/4, 1/2) in the conventional cell's reciprocal axes, interpolation gives 0.17i THz, and a supercell that holds that wave vector gives 0.13 THz. So that mode is an artefact of the interpolation. In S11 43% of the rms force at 300 K isn't harmonic, so its values at that temperature and above are rough. No separate long-range electric term is added to the phonons, so the splitting of longitudinal from transverse optical modes is missing at Γ and rough near it. Fluorescence from Mn would raise the background at this wavelength (copper Kα₁).

## Local structure and the atoms' vibrations of polymorph S11

The phonons here are calculated in the learned interatomic potential that was used for the structure search.

Total scattering and X-ray absorption fine structure see distances between atoms, blurred by vibration. Neighbours tend to move together, so the blur is less than their separate motions would give. For two atoms joined by the unit vector d, the mean square relative displacement is σ² = d·U₁·d + d·U₂·d − 2⟨(d·u₁)(d·u₂)⟩, where U is an atom's own mean square displacement and the last term is summed over all the phonons with their phases.

### Polymorph S11

The phonons are the learned potential's, from a supercell of 384 atoms and a mesh of 20×8×2 wave vectors. Distances are those of its static structure, with no thermal expansion.

#### Near contacts

Each row is a set of contacts that symmetry makes equal, in the first shell of its two elements. Two elements are listed if their shortest distance is within 1.25 times the larger of their nearest-neighbour distances. A shell ends at the widest gap in their distances that begins within 1.35 times the shortest. σ² is in Å². The last column is the share of the two atoms' separate motion at 300 K that their moving together removes.

| Pair | Length (Å) | In the primitive cell | σ² at 20 K | σ² at 100 K | σ² at 200 K | σ² at 300 K | σ² at 450 K | σ² at 600 K | Correlation |
| --- | --- | --- | --- | --- | --- | --- | --- | --- | --- |
| Mn–I | 2.795 | 1 | 0.0027 | 0.0036 | 0.0058 | 0.0083 | 0.0122 | 0.0161 | 78% |
| Mn–I | 2.801 | 1 | 0.0028 | 0.0037 | 0.0060 | 0.0086 | 0.0126 | 0.0167 | 77% |
| Mn–I | 2.806 | 1 | 0.0028 | 0.0038 | 0.0062 | 0.0088 | 0.0130 | 0.0172 | 78% |
| Mn–I | 2.829 | 1 | 0.0030 | 0.0041 | 0.0067 | 0.0096 | 0.0142 | 0.0187 | 83% |
| Mn–I | 2.849 | 1 | 0.0030 | 0.0043 | 0.0072 | 0.0103 | 0.0152 | 0.0201 | 72% |
| Mn–I | 2.851 | 1 | 0.0030 | 0.0043 | 0.0072 | 0.0104 | 0.0154 | 0.0203 | 72% |
| Mn–I | 2.853 | 1 | 0.0030 | 0.0044 | 0.0074 | 0.0107 | 0.0157 | 0.0208 | 73% |
| Mn–I | 2.874 | 1 | 0.0032 | 0.0047 | 0.0080 | 0.0115 | 0.0170 | 0.0226 | 79% |
| Mn–I | 2.904 | 1 | 0.0037 | 0.0058 | 0.0101 | 0.0148 | 0.0219 | 0.0290 | 71% |
| Mn–I | 2.909 | 1 | 0.0037 | 0.0058 | 0.0101 | 0.0147 | 0.0217 | 0.0288 | 70% |
| Mn–I | 2.917 | 1 | 0.0038 | 0.0061 | 0.0107 | 0.0155 | 0.0230 | 0.0306 | 69% |
| Mn–I | 2.931 | 1 | 0.0039 | 0.0062 | 0.0109 | 0.0160 | 0.0237 | 0.0314 | 68% |
| Mn–I | 2.938 | 1 | 0.0040 | 0.0064 | 0.0113 | 0.0165 | 0.0245 | 0.0325 | 68% |
| Mn–I | 2.941 | 1 | 0.0039 | 0.0063 | 0.0112 | 0.0164 | 0.0243 | 0.0322 | 73% |
| Mn–I | 2.946 | 1 | 0.0040 | 0.0066 | 0.0117 | 0.0171 | 0.0254 | 0.0337 | 68% |
| Mn–I | 2.953 | 1 | 0.0041 | 0.0067 | 0.0120 | 0.0176 | 0.0260 | 0.0346 | 69% |
| Mn–I | 2.962 | 1 | 0.0042 | 0.0073 | 0.0131 | 0.0192 | 0.0285 | 0.0378 | 67% |
| Mn–I | 2.977 | 1 | 0.0043 | 0.0076 | 0.0138 | 0.0202 | 0.0300 | 0.0399 | 61% |
| Mn–I | 2.984 | 1 | 0.0044 | 0.0080 | 0.0145 | 0.0214 | 0.0318 | 0.0422 | 62% |
| Mn–I | 2.989 | 1 | 0.0044 | 0.0079 | 0.0142 | 0.0209 | 0.0311 | 0.0413 | 58% |
| Mn–I | 2.996 | 1 | 0.0045 | 0.0082 | 0.0149 | 0.0220 | 0.0327 | 0.0434 | 58% |
| Mn–I | 3.008 | 1 | 0.0044 | 0.0080 | 0.0145 | 0.0213 | 0.0317 | 0.0421 | 56% |
| Mn–I | 3.032 | 1 | 0.0047 | 0.0089 | 0.0163 | 0.0240 | 0.0357 | 0.0475 | 52% |
| Mn–I | 3.040 | 1 | 0.0047 | 0.0091 | 0.0167 | 0.0247 | 0.0367 | 0.0488 | 50% |
| Sr–Ag | 3.710 | 1 | 0.0057 | 0.0156 | 0.0300 | 0.0446 | 0.0667 | 0.0889 | 52% |
| Sr–I | 3.249 | 1 | 0.0028 | 0.0043 | 0.0075 | 0.0109 | 0.0161 | 0.0214 | 76% |
| Sr–I | 3.253 | 1 | 0.0028 | 0.0043 | 0.0076 | 0.0111 | 0.0164 | 0.0217 | 77% |
| Sr–I | 3.263 | 1 | 0.0028 | 0.0045 | 0.0079 | 0.0115 | 0.0170 | 0.0225 | 75% |
| Sr–I | 3.270 | 1 | 0.0029 | 0.0046 | 0.0080 | 0.0118 | 0.0174 | 0.0231 | 77% |
| Sr–I | 3.276 | 1 | 0.0029 | 0.0047 | 0.0083 | 0.0121 | 0.0179 | 0.0238 | 76% |
| Sr–I | 3.278 | 1 | 0.0029 | 0.0047 | 0.0084 | 0.0122 | 0.0181 | 0.0241 | 75% |
| Sr–I | 3.294 | 1 | 0.0031 | 0.0054 | 0.0096 | 0.0141 | 0.0210 | 0.0279 | 78% |
| Sr–I | 3.303 | 1 | 0.0032 | 0.0055 | 0.0099 | 0.0146 | 0.0216 | 0.0287 | 78% |
| Sr–I | 3.313 | 1 | 0.0031 | 0.0053 | 0.0094 | 0.0138 | 0.0205 | 0.0273 | 78% |
| Sr–I | 3.325 | 1 | 0.0031 | 0.0053 | 0.0095 | 0.0140 | 0.0207 | 0.0275 | 70% |
| Sr–I | 3.327 | 1 | 0.0031 | 0.0053 | 0.0095 | 0.0140 | 0.0207 | 0.0275 | 69% |
| Sr–I | 3.331 | 1 | 0.0032 | 0.0055 | 0.0098 | 0.0144 | 0.0214 | 0.0284 | 76% |
| Sr–I | 3.338 | 1 | 0.0032 | 0.0056 | 0.0102 | 0.0149 | 0.0222 | 0.0295 | 72% |
| Sr–I | 3.345 | 1 | 0.0032 | 0.0057 | 0.0102 | 0.0150 | 0.0223 | 0.0296 | 67% |
| Sr–I | 3.355 | 1 | 0.0032 | 0.0056 | 0.0102 | 0.0150 | 0.0222 | 0.0295 | 64% |
| Sr–I | 3.357 | 1 | 0.0033 | 0.0059 | 0.0107 | 0.0158 | 0.0235 | 0.0312 | 65% |
| Sr–I | 3.359 | 1 | 0.0033 | 0.0060 | 0.0108 | 0.0159 | 0.0237 | 0.0315 | 65% |
| Sr–I | 3.360 | 1 | 0.0033 | 0.0058 | 0.0105 | 0.0154 | 0.0228 | 0.0303 | 64% |
| Sr–I | 3.361 | 1 | 0.0033 | 0.0062 | 0.0113 | 0.0166 | 0.0247 | 0.0328 | 67% |
| Sr–I | 3.362 | 1 | 0.0034 | 0.0061 | 0.0112 | 0.0164 | 0.0245 | 0.0325 | 68% |
| Sr–I | 3.364 | 1 | 0.0034 | 0.0061 | 0.0112 | 0.0164 | 0.0244 | 0.0325 | 67% |
| Sr–I | 3.365 | 1 | 0.0034 | 0.0061 | 0.0112 | 0.0164 | 0.0244 | 0.0325 | 66% |
| Sr–I | 3.368 | 1 | 0.0033 | 0.0059 | 0.0108 | 0.0158 | 0.0235 | 0.0313 | 66% |
| Sr–I | 3.387 | 1 | 0.0034 | 0.0063 | 0.0114 | 0.0168 | 0.0249 | 0.0332 | 65% |
| Sr–I | 3.551 | 1 | 0.0056 | 0.0158 | 0.0305 | 0.0454 | 0.0679 | 0.0904 | 30% |
| Sr–I | 3.570 | 1 | 0.0052 | 0.0130 | 0.0248 | 0.0369 | 0.0551 | 0.0734 | 35% |
| Sr–I | 3.580 | 1 | 0.0053 | 0.0132 | 0.0253 | 0.0377 | 0.0563 | 0.0749 | 32% |
| Sr–I | 3.610 | 1 | 0.0056 | 0.0147 | 0.0283 | 0.0421 | 0.0629 | 0.0838 | 27% |
| Sr–I | 3.662 | 1 | 0.0052 | 0.0137 | 0.0262 | 0.0390 | 0.0584 | 0.0777 | 18% |
| Sr–I | 3.664 | 1 | 0.0052 | 0.0135 | 0.0260 | 0.0386 | 0.0577 | 0.0769 | 22% |
| Sr–I | 3.668 | 1 | 0.0053 | 0.0141 | 0.0271 | 0.0404 | 0.0604 | 0.0804 | 18% |
| Sr–I | 4.069 | 1 | 0.0211 | 0.0914 | 0.1818 | 0.2723 | 0.4083 | 0.5443 | −54% |
| Ag–Ag | 3.355 | 1 | 0.0163 | 0.0689 | 0.1367 | 0.2047 | 0.3069 | 0.4090 | −22% |
| Ag–Ag | 3.844 | 1 | 0.0104 | 0.0393 | 0.0775 | 0.1159 | 0.1737 | 0.2315 | 20% |
| Ag–Ag | 3.931 | 1 | 0.0079 | 0.0267 | 0.0524 | 0.0782 | 0.1172 | 0.1561 | 30% |
| Ag–Ag | 3.961 | 1 | 0.0089 | 0.0320 | 0.0629 | 0.0940 | 0.1408 | 0.1877 | 31% |
| Ag–Ag | 4.400 | 1 | 0.0085 | 0.0292 | 0.0573 | 0.0856 | 0.1282 | 0.1708 | 43% |
| Ag–Ag | 4.400 | 1 | 0.0103 | 0.0374 | 0.0738 | 0.1104 | 0.1653 | 0.2203 | 28% |
| Ag–Ag | 4.400 | 1 | 0.0078 | 0.0256 | 0.0502 | 0.0750 | 0.1123 | 0.1496 | 22% |
| Ag–Ag | 4.400 | 1 | 0.0121 | 0.0460 | 0.0908 | 0.1359 | 0.2037 | 0.2715 | 11% |
| Ag–Ag | 4.400 | 1 | 0.0118 | 0.0451 | 0.0891 | 0.1333 | 0.1998 | 0.2663 | 21% |
| Ag–Ag | 4.400 | 1 | 0.0132 | 0.0518 | 0.1025 | 0.1534 | 0.2299 | 0.3065 | 18% |
| Ag–Ag | 4.400 | 1 | 0.0108 | 0.0397 | 0.0783 | 0.1171 | 0.1754 | 0.2338 | 17% |
| Ag–Ag | 4.400 | 1 | 0.0106 | 0.0382 | 0.0754 | 0.1128 | 0.1689 | 0.2252 | 13% |
| Ag–I | 2.715 | 1 | 0.0021 | 0.0029 | 0.0049 | 0.0071 | 0.0104 | 0.0138 | 87% |
| Ag–I | 2.715 | 1 | 0.0021 | 0.0029 | 0.0048 | 0.0069 | 0.0102 | 0.0135 | 87% |
| Ag–I | 2.756 | 1 | 0.0024 | 0.0038 | 0.0066 | 0.0096 | 0.0142 | 0.0189 | 89% |
| Ag–I | 2.763 | 1 | 0.0023 | 0.0035 | 0.0059 | 0.0086 | 0.0128 | 0.0169 | 85% |
| Ag–I | 2.764 | 1 | 0.0024 | 0.0038 | 0.0066 | 0.0096 | 0.0143 | 0.0189 | 87% |
| Ag–I | 2.769 | 1 | 0.0024 | 0.0036 | 0.0062 | 0.0089 | 0.0132 | 0.0176 | 85% |
| Ag–I | 2.773 | 1 | 0.0028 | 0.0055 | 0.0101 | 0.0148 | 0.0221 | 0.0293 | 87% |
| Ag–I | 2.775 | 1 | 0.0024 | 0.0036 | 0.0063 | 0.0091 | 0.0135 | 0.0179 | 85% |
| Ag–I | 2.783 | 1 | 0.0026 | 0.0043 | 0.0076 | 0.0111 | 0.0165 | 0.0219 | 86% |
| Ag–I | 2.789 | 1 | 0.0029 | 0.0056 | 0.0102 | 0.0150 | 0.0224 | 0.0297 | 85% |
| Ag–I | 2.791 | 1 | 0.0027 | 0.0049 | 0.0088 | 0.0129 | 0.0191 | 0.0254 | 83% |
| Ag–I | 2.797 | 1 | 0.0026 | 0.0042 | 0.0074 | 0.0108 | 0.0160 | 0.0212 | 81% |
| Ag–I | 2.809 | 1 | 0.0030 | 0.0057 | 0.0105 | 0.0154 | 0.0229 | 0.0305 | 88% |
| Ag–I | 2.809 | 1 | 0.0026 | 0.0044 | 0.0078 | 0.0113 | 0.0168 | 0.0224 | 77% |
| Ag–I | 2.815 | 1 | 0.0027 | 0.0044 | 0.0079 | 0.0115 | 0.0171 | 0.0226 | 77% |
| Ag–I | 2.822 | 1 | 0.0029 | 0.0053 | 0.0097 | 0.0142 | 0.0211 | 0.0281 | 86% |
| Ag–I | 2.825 | 1 | 0.0032 | 0.0064 | 0.0118 | 0.0175 | 0.0260 | 0.0346 | 78% |
| Ag–I | 2.825 | 1 | 0.0030 | 0.0058 | 0.0107 | 0.0158 | 0.0234 | 0.0312 | 78% |
| Ag–I | 2.827 | 1 | 0.0028 | 0.0047 | 0.0084 | 0.0123 | 0.0183 | 0.0243 | 76% |
| Ag–I | 2.831 | 1 | 0.0031 | 0.0058 | 0.0106 | 0.0156 | 0.0232 | 0.0308 | 88% |
| Ag–I | 2.841 | 1 | 0.0031 | 0.0062 | 0.0114 | 0.0168 | 0.0250 | 0.0332 | 86% |
| Ag–I | 2.873 | 1 | 0.0039 | 0.0093 | 0.0175 | 0.0260 | 0.0388 | 0.0516 | 72% |
| Ag–I | 2.889 | 1 | 0.0046 | 0.0126 | 0.0242 | 0.0360 | 0.0538 | 0.0716 | 81% |
| Ag–I | 2.909 | 1 | 0.0038 | 0.0085 | 0.0160 | 0.0238 | 0.0355 | 0.0472 | 70% |
| Ag–I | 2.917 | 1 | 0.0043 | 0.0107 | 0.0203 | 0.0302 | 0.0451 | 0.0600 | 69% |
| Ag–I | 2.929 | 1 | 0.0049 | 0.0133 | 0.0256 | 0.0380 | 0.0569 | 0.0757 | 81% |
| Ag–I | 2.938 | 1 | 0.0050 | 0.0138 | 0.0267 | 0.0397 | 0.0594 | 0.0791 | 77% |
| Ag–I | 2.949 | 1 | 0.0066 | 0.0214 | 0.0419 | 0.0625 | 0.0936 | 0.1247 | 75% |
| Ag–I | 2.977 | 1 | 0.0050 | 0.0136 | 0.0263 | 0.0391 | 0.0585 | 0.0779 | 60% |
| Ag–I | 2.983 | 1 | 0.0059 | 0.0181 | 0.0352 | 0.0525 | 0.0785 | 0.1046 | 73% |
| Ag–I | 2.994 | 1 | 0.0057 | 0.0169 | 0.0327 | 0.0487 | 0.0729 | 0.0971 | 56% |
| Ag–I | 2.997 | 1 | 0.0051 | 0.0141 | 0.0272 | 0.0406 | 0.0607 | 0.0808 | 68% |
| I–I | 2.734 | 1 | 0.0015 | 0.0018 | 0.0027 | 0.0038 | 0.0055 | 0.0073 | 96% |
| I–I | 2.807 | 1 | 0.0019 | 0.0027 | 0.0045 | 0.0065 | 0.0096 | 0.0127 | 93% |
| I–I | 2.847 | 1 | 0.0021 | 0.0033 | 0.0057 | 0.0082 | 0.0122 | 0.0161 | 90% |
| I–I | 2.852 | 1 | 0.0020 | 0.0031 | 0.0054 | 0.0078 | 0.0115 | 0.0153 | 90% |
| I–I | 3.029 | 1 | 0.0027 | 0.0051 | 0.0094 | 0.0138 | 0.0205 | 0.0273 | 81% |
| I–I | 3.035 | 1 | 0.0029 | 0.0059 | 0.0108 | 0.0160 | 0.0238 | 0.0316 | 79% |
| I–I | 3.131 | 1 | 0.0035 | 0.0083 | 0.0156 | 0.0232 | 0.0346 | 0.0461 | 72% |

Where a shell is narrow, a measurement sees its thermal σ² and the static variance of its lengths added together. By kind, and split at any gap of over 0.2 Å, these are:

| Pair | Contacts in the primitive cell | Mean length (Å) | Static variance (Å²) | Thermal σ² at 20 K (Å²) | At 300 K | Range of lengths (Å) | Range of σ² at 300 K |
| --- | --- | --- | --- | --- | --- | --- | --- |
| Mn–I | 24 | 2.920 | 0.0052 | 0.0038 | 0.0159 | 2.795 to 3.040 | 0.0083 to 0.0247 |
| Sr–Ag | 1 | 3.710 | 0.0000 | 0.0057 | 0.0446 | 3.710 to 3.710 | 0.0446 to 0.0446 |
| Sr–I from 3.25 Å | 31 | 3.391 | 0.0165 | 0.0036 | 0.0202 | 3.249 to 3.668 | 0.0109 to 0.0454 |
| Sr–I from 4.07 Å | 1 | 4.069 | 0.0000 | 0.0211 | 0.2723 | 4.069 to 4.069 | 0.2723 to 0.2723 |
| Ag–Ag from 3.35 Å | 1 | 3.355 | 0.0000 | 0.0163 | 0.2047 | 3.355 to 3.355 | 0.2047 to 0.2047 |
| Ag–Ag from 3.84 Å | 3 | 3.912 | 0.0025 | 0.0091 | 0.0961 | 3.844 to 3.961 | 0.0782 to 0.1159 |
| Ag–Ag from 4.40 Å | 8 | 4.400 | 0.0000 | 0.0106 | 0.1154 | 4.400 to 4.400 | 0.0750 to 0.1534 |
| Ag–I | 32 | 2.842 | 0.0065 | 0.0035 | 0.0216 | 2.715 to 2.997 | 0.0069 to 0.0625 |
| I–I | 7 | 2.919 | 0.0181 | 0.0024 | 0.0113 | 2.734 to 3.131 | 0.0038 to 0.0232 |

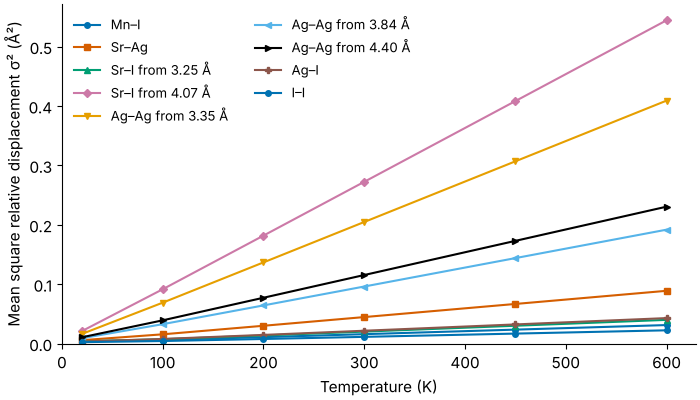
The mean σ² of each kind of near contact in S11. A stiff bond has a small value that rises slowly.

#### Pair distribution

Every pair within 13.5 Å adds a Gaussian of variance σ² at its distance. With ρᵢⱼ(r) the pairs of two elements per Å and per atom, each counted from both of its atoms, ρ the atoms per Å³ and w an element's weight, G(r) = Σ wᵢ·wⱼ·ρᵢⱼ(r)/(⟨w⟩²·r) − 4πr·ρ. Here ρ = 1/35.596. For X-rays w is taken as the atomic number, and for neutrons it is the natural element's scattering length in pymatgen's table. That length is negative for Mn, whose pairs with the other elements give negative peaks. At 300 K, in 1/Å²:

| r (Å) | X-rays | neutrons |
| --- | --- | --- |
| 1.20 | −0.42 | −0.42 |
| 1.30 | −0.46 | −0.46 |
| 1.40 | −0.49 | −0.49 |
| 1.50 | −0.53 | −0.53 |
| 1.60 | −0.56 | −0.56 |
| 1.70 | −0.60 | −0.60 |
| 1.80 | −0.64 | −0.64 |
| 1.90 | −0.67 | −0.67 |
| 2.00 | −0.71 | −0.71 |
| 2.10 | −0.74 | −0.74 |
| 2.20 | −0.78 | −0.77 |
| 2.30 | −0.81 | −0.81 |
| 2.40 | −0.83 | −0.83 |
| 2.50 | −0.80 | −0.78 |
| 2.60 | −0.47 | −0.43 |
| 2.70 | 0.53 | 0.38 |
| 2.80 | 1.21 | 0.48 |
| 2.90 | 0.78 | −0.28 |
| 3.00 | 0.08 | −0.74 |
| 3.10 | −0.27 | −0.55 |
| 3.20 | −0.21 | 0.13 |
| 3.30 | −0.07 | 0.68 |
| 3.40 | −0.23 | 0.47 |
| 3.50 | −0.52 | −0.07 |
| 3.60 | −0.63 | −0.33 |
| 3.70 | −0.47 | −0.22 |
| 3.80 | −0.04 | 0.20 |
| 3.90 | 0.61 | 0.84 |
| 4.00 | 1.22 | 1.46 |
| 4.10 | 1.51 | 1.79 |
| 4.20 | 1.46 | 1.81 |
| 4.30 | 1.29 | 1.71 |
| 4.40 | 1.05 | 1.48 |
| 4.50 | 0.70 | 1.01 |
| 4.60 | 0.31 | 0.42 |
| 4.70 | −0.02 | −0.09 |
| 4.80 | −0.25 | −0.43 |
| 4.90 | −0.41 | −0.65 |
| 5.00 | −0.54 | −0.81 |
| 5.10 | −0.64 | −0.97 |
| 5.20 | −0.71 | −1.07 |
| 5.30 | −0.76 | −1.06 |
| 5.40 | −0.75 | −0.91 |
| 5.50 | −0.66 | −0.63 |
| 5.60 | −0.48 | −0.30 |
| 5.70 | −0.30 | −0.04 |
| 5.80 | −0.18 | 0.09 |
| 5.90 | −0.17 | 0.07 |
| 6.00 | −0.27 | −0.06 |
| 6.10 | −0.34 | −0.17 |
| 6.20 | −0.28 | −0.19 |
| 6.30 | −0.14 | −0.17 |
| 6.40 | −0.03 | −0.20 |
| 6.50 | −0.02 | −0.27 |
| 6.60 | −0.06 | −0.35 |
| 6.70 | −0.06 | −0.37 |
| 6.80 | 0.06 | −0.22 |
| 6.90 | 0.27 | 0.13 |
| 7.00 | 0.51 | 0.60 |
| 7.10 | 0.70 | 0.98 |
| 7.20 | 0.79 | 1.15 |
| 7.30 | 0.79 | 1.11 |
| 7.40 | 0.71 | 0.94 |
| 7.50 | 0.54 | 0.67 |
| 7.60 | 0.32 | 0.36 |
| 7.70 | 0.14 | 0.07 |
| 7.80 | 0.03 | −0.10 |
| 7.90 | 0.00 | −0.16 |
| 8.00 | 0.01 | −0.14 |

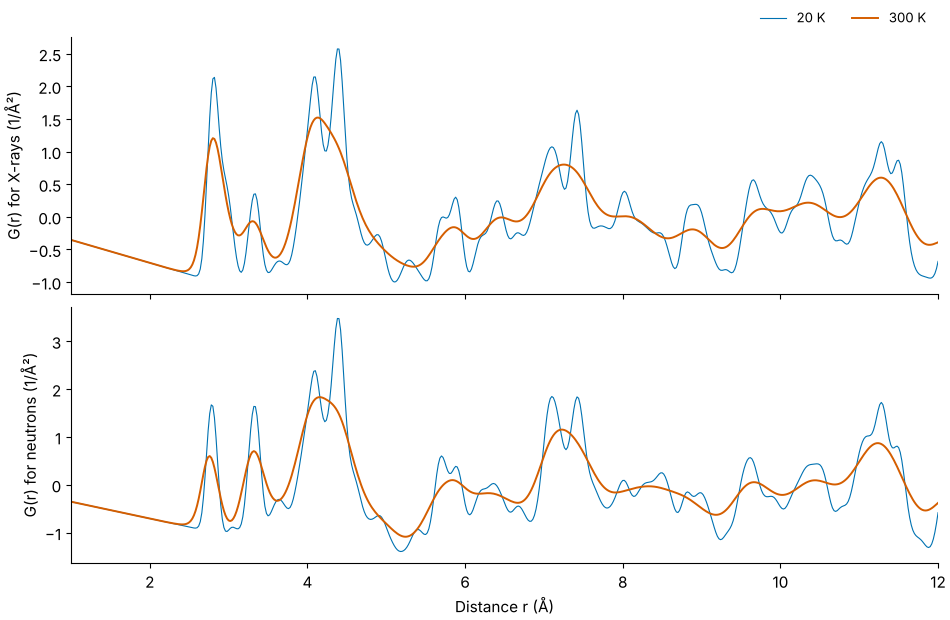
The reduced pair distribution function of S11 at 20 and 300 K, weighted for X-rays and for neutrons. The peaks' widths come from harmonic vibration alone, with no instrument's blur.

#### Kinetic energies and isotopes

An atom's kinetic energy K is half of its share of every mode's energy, and its mean force constant is its mass times its mean square angular frequency. K exceeds the classical 3kT/2 by an amount that, when hot, goes as the force constant over the mass, so among one element's sites the stiffest draws the heavy isotopes most. Modes too soft to count elsewhere are given their classical energy here. For a nominal isotope one unit heavier than the element's mean mass m, whether or not it has one, ln β = (K/kT − 3/2)/(m + 1), to first order in the mass. For the first site below at 300 K that is (40.012/25.852 − 1.5)/(54.94 + 1) = 0.85×10⁻³. Between two phases at equilibrium the difference of their 1000 ln β is the vibrational part of the fractionation, per thousand. In the heaviest elements the nucleus's size matters more.

| Element | Atoms | Nearest neighbour (Å) | K at 20 K (meV) | K at 300 K | K at 600 K | Force constant (N/m) | 1000 ln β at 300 K | At 600 K |
| --- | --- | --- | --- | --- | --- | --- | --- | --- |
| Mn | 1 | 2.829 | 11.336 | 40.012 | 78.177 | 54 | 0.85 | 0.21 |
| Mn | 1 | 2.806 | 11.509 | 40.062 | 78.203 | 56 | 0.89 | 0.22 |
| Mn | 1 | 2.801 | 11.524 | 40.070 | 78.207 | 57 | 0.89 | 0.22 |
| Mn | 1 | 2.795 | 11.524 | 40.073 | 78.208 | 57 | 0.90 | 0.23 |
| Sr | 1 | 3.294 | 9.288 | 39.600 | 77.969 | 57 | 0.36 | 0.09 |
| Sr | 1 | 3.249 | 9.402 | 39.624 | 77.981 | 59 | 0.37 | 0.09 |
| Sr | 1 | 3.263 | 9.363 | 39.612 | 77.975 | 58 | 0.36 | 0.09 |
| Sr | 1 | 3.253 | 9.421 | 39.623 | 77.981 | 59 | 0.37 | 0.09 |
| Ag | 1 | 2.756 | 6.640 | 39.248 | 77.792 | 40 | 0.17 | 0.04 |
| Ag | 1 | 2.764 | 6.525 | 39.229 | 77.782 | 39 | 0.16 | 0.04 |
| Ag | 1 | 2.783 | 7.016 | 39.296 | 77.816 | 45 | 0.18 | 0.05 |
| Ag | 1 | 2.763 | 6.693 | 39.258 | 77.797 | 41 | 0.17 | 0.04 |
| Ag | 1 | 2.715 | 6.610 | 39.277 | 77.807 | 43 | 0.18 | 0.04 |
| Ag | 1 | 2.715 | 6.621 | 39.274 | 77.805 | 43 | 0.18 | 0.04 |
| Ag | 1 | 2.769 | 6.703 | 39.248 | 77.792 | 40 | 0.17 | 0.04 |
| Ag | 1 | 2.775 | 6.701 | 39.252 | 77.794 | 41 | 0.17 | 0.04 |
| I | 1 | 2.763 | 7.576 | 39.351 | 77.843 | 58 | 0.17 | 0.04 |
| I | 1 | 2.756 | 7.787 | 39.369 | 77.852 | 60 | 0.18 | 0.04 |
| I | 1 | 2.734 | 6.550 | 39.298 | 77.818 | 53 | 0.16 | 0.04 |
| I | 1 | 2.764 | 7.673 | 39.344 | 77.840 | 57 | 0.17 | 0.04 |
| I | 1 | 2.829 | 7.089 | 39.268 | 77.802 | 49 | 0.15 | 0.04 |
| I | 1 | 2.791 | 7.145 | 39.300 | 77.818 | 53 | 0.16 | 0.04 |
| I | 1 | 2.734 | 7.719 | 39.463 | 77.901 | 70 | 0.21 | 0.05 |
| I | 1 | 2.797 | 7.676 | 39.349 | 77.843 | 58 | 0.17 | 0.04 |
| I | 1 | 2.853 | 7.495 | 39.313 | 77.824 | 54 | 0.16 | 0.04 |
| I | 1 | 2.874 | 7.671 | 39.340 | 77.838 | 57 | 0.17 | 0.04 |
| I | 1 | 2.825 | 7.434 | 39.346 | 77.841 | 58 | 0.17 | 0.04 |
| I | 1 | 2.809 | 7.382 | 39.321 | 77.828 | 55 | 0.16 | 0.04 |
| I | 1 | 2.809 | 7.135 | 39.273 | 77.804 | 50 | 0.15 | 0.04 |
| I | 1 | 2.806 | 7.304 | 39.298 | 77.817 | 53 | 0.16 | 0.04 |
| I | 1 | 2.789 | 7.458 | 39.318 | 77.827 | 55 | 0.16 | 0.04 |
| I | 1 | 2.847 | 7.427 | 39.323 | 77.830 | 55 | 0.16 | 0.04 |
| I | 1 | 2.775 | 7.526 | 39.340 | 77.838 | 57 | 0.17 | 0.04 |
| I | 1 | 2.715 | 7.853 | 39.388 | 77.862 | 62 | 0.18 | 0.05 |
| I | 1 | 2.807 | 7.135 | 39.327 | 77.832 | 56 | 0.17 | 0.04 |
| I | 1 | 2.715 | 7.828 | 39.385 | 77.861 | 61 | 0.18 | 0.05 |
| I | 1 | 2.801 | 7.281 | 39.295 | 77.815 | 52 | 0.16 | 0.04 |
| I | 1 | 2.815 | 7.218 | 39.286 | 77.811 | 51 | 0.15 | 0.04 |
| I | 1 | 2.807 | 7.503 | 39.354 | 77.846 | 58 | 0.17 | 0.04 |
| I | 1 | 2.769 | 7.498 | 39.337 | 77.836 | 56 | 0.17 | 0.04 |
| I | 1 | 2.851 | 7.628 | 39.337 | 77.836 | 56 | 0.17 | 0.04 |
| I | 1 | 2.849 | 7.621 | 39.336 | 77.836 | 56 | 0.17 | 0.04 |
| I | 1 | 2.825 | 7.182 | 39.316 | 77.826 | 54 | 0.16 | 0.04 |
| I | 1 | 2.773 | 7.534 | 39.328 | 77.832 | 56 | 0.17 | 0.04 |
| I | 1 | 2.827 | 7.215 | 39.280 | 77.808 | 51 | 0.15 | 0.04 |
| I | 1 | 2.795 | 7.352 | 39.307 | 77.821 | 53 | 0.16 | 0.04 |
| I | 1 | 2.822 | 7.371 | 39.308 | 77.822 | 54 | 0.16 | 0.04 |
| I | 1 | 2.852 | 7.475 | 39.331 | 77.833 | 56 | 0.17 | 0.04 |

### Limits

As a test, six supercells were drawn from the harmonic phonons' own distribution of displacements, with zero-point motion. This is the rms force that the harmonic constants miss in them, as a share of the whole, at the first of 100, 300 and 600 K where it passes 40%. A large share need not shift an element's mean frequency much.

| T (K) | All atoms of S11 | Mn | Sr | Ag | I |
| --- | --- | --- | --- | --- | --- |
| 300 | 43% | 42% | 35% | 59% | 40% |

The motion is harmonic, so the peaks are symmetric. These values have no error bar of their own. For these phonons DFT's structure of S11 was relaxed afresh in the learned potential, which changed it by −1.2% in volume and up to 0.32 Å in an atom's place. The phonons are those of the result, which can differ from the search's structure too. With the force constants interpolated between the supercell's own wave vectors, S11 has imaginary modes down to 0.17i THz, which are left out of any sum that meets them. At q = (0, 1/4, 1/2) in the conventional cell's reciprocal axes, interpolation gives 0.17i THz, and a supercell that holds that wave vector gives 0.13 THz. So that mode is an artefact of the interpolation. The potential has no spins, so magnetic order, its heat capacity and its coupling to the lattice are left out. In S11 43% of the rms force at 300 K isn't harmonic, so its values at that temperature and above are rough. No separate long-range electric term is added to the phonons, so the splitting of longitudinal from transverse optical modes is missing at Γ and rough near it.

## Optical properties of SrMnAg2I8 in polymorph S11

It is one ordered structure, in space group P1.

#### Set-up

The cell has 48 atoms, and these vectors in Å, which fix the axes x, y and z and all fractional coordinates: a₁ = (4.4812, 0.0000, 0.0000); a₂ = (-0.1082, 11.2110, 0.0000); a₃ = (-0.1078, -5.1865, 34.4321). The ground state is that of r²SCAN+rVV10 in VASP, at 600 eV on a 5×2×1 mesh, with 476 valence electrons. A Hubbard U − J of 1.8 eV on the d shell of Mn is added, as calculated in VASP for this composition, chosen within the range tried to match HSE06's moment, and the structure is kept as it was relaxed, without a U and with the relaxation's own spins. The spins are in the lowest collinear order that was found for a cell of 48 atoms, with all parallel.

```
       N       E                     dE             d eps       ncg     rms          rms(c)
DAV:   1     0.650433336594E+04    0.65043E+04   -0.22653E+05  8220   0.166E+03
DAV:   2     0.132967720364E+03   -0.63714E+04   -0.60634E+04 11040   0.784E+02
DAV:   3    -0.106107567147E+04   -0.11940E+04   -0.11195E+04 14235   0.353E+02
DAV:   4    -0.124100477746E+04   -0.17993E+03   -0.16541E+03 14040   0.127E+02
DAV:   5    -0.127194597190E+04   -0.30941E+02   -0.29099E+02 14325   0.663E+01
DAV:   6    -0.127859055177E+04   -0.66446E+01   -0.64150E+01 14280   0.236E+01    0.577E+01
DAV:   7    -0.110459647790E+04    0.17399E+03   -0.28384E+02 12300   0.101E+02    0.514E+01
DAV:   8    -0.109942677495E+04    0.51697E+01   -0.13608E+02 13335   0.116E+02    0.353E+01
DAV:   9    -0.110190462909E+04   -0.24779E+01   -0.13088E+01 13230   0.155E+01    0.283E+01
DAV:  10    -0.110486262025E+04   -0.29580E+01   -0.51595E+00 12705   0.241E+01    0.175E+01
DAV:  11    -0.110454862825E+04    0.31399E+00   -0.10652E+01 12690   0.434E+01    0.973E+00
DAV:  12    -0.110541318457E+04   -0.86456E+00   -0.37957E+00 13035   0.104E+01    0.730E+00
DAV:  13    -0.110544164972E+04   -0.28465E-01   -0.23243E-01 14295   0.222E+00    0.700E+00
DAV:  14    -0.110551504491E+04   -0.73395E-01   -0.45023E-02 12735   0.251E+00    0.575E+00
DAV:  15    -0.110558670325E+04   -0.71658E-01   -0.35767E-01 12405   0.592E+00    0.181E+00
DAV:  16    -0.110558648118E+04    0.22206E-03   -0.81525E-02 13605   0.244E+00    0.136E+00
DAV:  17    -0.110558021752E+04    0.62637E-02   -0.18525E-02 13410   0.986E-01    0.112E+00
DAV:  18    -0.110557655775E+04    0.36598E-02   -0.83148E-03 13425   0.108E+00    0.811E-01
DAV:  19    -0.110556972075E+04    0.68370E-02   -0.14583E-02 12195   0.200E+00    0.353E-01
DAV:  20    -0.110556882980E+04    0.89095E-03   -0.20675E-02 13590   0.835E-01    0.323E-01
DAV:  21    -0.110556793189E+04    0.89791E-03   -0.22555E-03 13245   0.256E-01    0.305E-01
DAV:  22    -0.110556785405E+04    0.77839E-04   -0.51898E-04 13215   0.147E-01    0.248E-01
DAV:  23    -0.110556764513E+04    0.20891E-03   -0.63228E-04 11685   0.330E-01    0.165E-01
DAV:  24    -0.110556754240E+04    0.10273E-03   -0.93048E-04 13155   0.152E-01    0.706E-02
DAV:  25    -0.110556755577E+04   -0.13372E-04   -0.21720E-04 11535   0.483E-02    0.518E-02
DAV:  26    -0.110556752980E+04    0.25979E-04   -0.24284E-05  6360   0.425E-02    0.317E-02
DAV:  27    -0.110556755527E+04   -0.25478E-04   -0.30381E-05  6015   0.571E-02    0.228E-02
DAV:  28    -0.110556755449E+04    0.78626E-06   -0.22986E-05  5340   0.542E-02
   1 F= -.11055676E+04 E0= -.11055676E+04  d E =-.241525E-19  mag=    20.0015
```

Its density was then held while many empty bands were found on other meshes. ε₂ is the sum of the squared dipoles of all the vertical transitions at each energy, broadened by Gaussians of 0.1 eV, since tetrahedra need too much memory in so large a cell. This treats electrons and holes as independent, so it has no excitons, no local fields and no transitions that need a phonon. These are the optical run's main settings.

```
ENCUT = 600
NBANDS = 718
ISMEAR = 0
SIGMA = 0.1
ISPIN = 2
LDAU = True
LDAUL = 2 -1 -1 -1
LDAUU = 1.8 0.0 0.0 0.0
METAGGA = R2SCAN
LUSE_VDW = True
BPARAM = 11.95
CPARAM = 0.0093
ICHARG = 11
LOPTICS = True
OMEGAMAX = 120
NEDOS = 12001
CSHIFT = 1e-06
```

#### Convergence

Both meshes are moved off Γ by half a step, along each axis that has more than one point. A point that lies right on a light band's edge gives that edge too much weight, and here the edge is at Γ.

On the 2×1×1 mesh VASP's real part begins with the static tensor:

```
  frequency dependent      REAL DIELECTRIC FUNCTION (independent particle, no local field effects) density-density
     E(ev)        X           Y           Z
    0.000000    5.078549    4.975656    9.317505
```

On the 3×2×1 mesh VASP's real part begins with the static tensor:

```
  frequency dependent      REAL DIELECTRIC FUNCTION (independent particle, no local field effects) density-density
     E(ev)        X           Y           Z
    0.000000    5.519797    4.985367    9.406423
```

| Mesh | Distinct points | Bands | Complete to (eV) | Least direct gap (eV) | ε₁(0) along x | Along y | Along z | Mean |
| --- | --- | --- | --- | --- | --- | --- | --- | --- |
| 2×1×1 | 1 | 720 | 22.8 | 1.152 | 5.077 | 4.975 | 9.310 | 6.454 |
| 3×2×1 | 3 | 720 | 22.37 | 1.173 | 5.518 | 4.984 | 9.399 | 6.634 |

A run is complete up to its top band's lowest level, measured from the valence top. VASP rounds the number of bands up to suit its processors, so two meshes can have unlike numbers. The finer mesh is the one used from here on. As a check, the static limit was also summed directly from the dipoles at the mesh's points, as ε = 1 + (8π e²/V) Σ w r²/ΔE, where r² is the squared dipole as a mean over x, y and z, with e² = 14.400 eV Å, V = 1729.83 Å³ and w each point's weight with its spins. That gives 6.633, against 6.637 from VASP. Up to 20 eV, where both runs are complete, this sum is 6.383 on the coarser mesh and 6.563 on the finer. The table shows how this sum and the oscillator strengths build up with the transitions' energy.

| Up to (eV) | ε₁(0) so far | Electrons' worth of strength |
| --- | --- | --- |
| 2 | 2.514 | 5.39 |
| 3 | 3.196 | 10.08 |
| 4 | 3.341 | 12.42 |
| 5 | 3.811 | 24.61 |
| 6 | 4.347 | 45.07 |
| 7 | 4.972 | 78.22 |
| 8 | 5.483 | 114.06 |
| 9 | 5.817 | 144.16 |
| 10 | 6.047 | 169.99 |
| 12 | 6.319 | 210.39 |
| 14 | 6.436 | 234.88 |
| 16 | 6.503 | 253.51 |
| 18 | 6.542 | 267.49 |
| 20 | 6.563 | 277.19 |
| 22 | 6.583 | 288.43 |
| 24 | 6.613 | 308.31 |
| 26 | 6.623 | 315.35 |
| 28 | 6.626 | 318.12 |
| 30 | 6.627 | 319.49 |
| all | 6.633 | 337.43 |

A complete set of bands would give about the cell's 476 electrons, so 139 are missing, all in transitions above 22.37 eV. One electron's strength at the energy ΔE adds (4π e² ħ²/mV)/ΔE² = 0.80 eV²/ΔE² to the static permittivity. So the permittivity here is too low, by at most 139 × 0.80/22.37² = 0.22, and by less as far as those transitions lie higher.

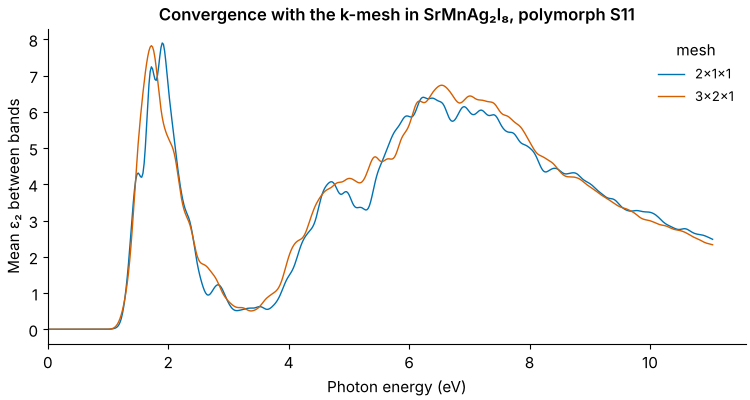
The mean ε₂ of transitions between bands on each k-mesh, as calculated, with no shift and no further smoothing.

#### The gap

The band edges were sought on the finer mesh and in a further run at the held density, at Γ and at the points where the band edges lay without a U. These are VASP's levels in eV round the gap, where the edges and the least direct gap lie.

```
 spin component 1
 k-point     2 :       0.4000    0.5000    0.0000
  band No.  band energies     occupation
    247       2.6426      1.00000
    248       2.7048      1.00000
    249       3.9519      0.00000
    250       4.0287      0.00000
 spin component 2
 k-point     3 :       0.0000    0.0000    0.0000
  band No.  band energies     occupation
    227       2.5869      1.00000
    228       2.6744      1.00000
    229       3.7248      0.00000
    230       4.1292      0.00000
 spin component 1
 k-point     3 :       0.0000    0.0000    0.0000
  band No.  band energies     occupation
    247       2.6596      1.00000
    248       2.6837      1.00000
    249       3.7259      0.00000
    250       4.1267      0.00000
```

So r²SCAN+rVV10+U has the valence top at (0.4, 0.5, 0), spin 1 and the conduction bottom at Γ, spin 2, and its gap is 3.7248 − 2.7048 = 1.020 eV. The least direct gap is 1.042 eV, at Γ, spin 1.

A semilocal functional tends to make gaps too narrow, so the levels were calculated again in the hybrid HSE06, with no U. A gap needs fewer k-points than a spectrum does. It was run at 500 eV on a 3×1×1 mesh, with the points where the band edges lay without a U added at no weight where the mesh lacks them. r²SCAN+U was run first with the same settings and no rVV10, to give the starting orbitals and a gap to compare with.

```
 spin component 1
 k-point     1 :       0.0000    0.0000    0.0000
  band No.  band energies     occupation
    247       2.6682      1.00000
    248       2.6912      1.00000
    249       3.7328      0.00000
    250       4.1329      0.00000
 k-point     2 :       0.3333    0.0000    0.0000
  band No.  band energies     occupation
    247       2.6200      1.00000
    248       2.7389      1.00000
    249       3.9294      0.00000
    250       4.0841      0.00000
 k-point     3 :       0.4000    0.5000    0.0000
  band No.  band energies     occupation
    247       2.6525      1.00000
    248       2.7140      1.00000
    249       3.9577      0.00000
    250       4.0360      0.00000
 spin component 2
 k-point     1 :       0.0000    0.0000    0.0000
  band No.  band energies     occupation
    227       2.5957      1.00000
    228       2.6817      1.00000
    229       3.7319      0.00000
    230       4.1354      0.00000
 k-point     2 :       0.3333    0.0000    0.0000
  band No.  band energies     occupation
    227       2.4269      1.00000
    228       2.4577      1.00000
    229       3.9306      0.00000
    230       4.0851      0.00000
 k-point     3 :       0.4000    0.5000    0.0000
  band No.  band energies     occupation
    227       2.4020      1.00000
    228       2.4858      1.00000
    229       3.9585      0.00000
    230       4.0374      0.00000
```

Its gap is 3.7319 − 2.7389 = 0.993 eV, and its least direct gap among these few points 1.042 eV. The hybrid then took these settings and cycles.

```
ENCUT = 500
NBANDS = 270
ISPIN = 2
GGA = PE
LHFCALC = True
HFSCREEN = 0.20787
PRECFOCK = Fast
```

```
       N       E                     dE             d eps       ncg     rms          rms(c)
DAV:   1    -0.176993206225E+03   -0.17699E+03   -0.57522E+00  5100   0.142E+01    0.459E+00
DAV:   2    -0.177163759372E+03   -0.17055E+00   -0.15000E+00  5670   0.400E+00    0.734E+00
DAV:   3    -0.177163693266E+03    0.66105E-04   -0.96516E-02  5580   0.200E+00    0.801E+00
DAV:   4    -0.177158732085E+03    0.49612E-02   -0.29537E-02  5760   0.111E+00    0.658E+00
DAV:   5    -0.177157385695E+03    0.13464E-02   -0.42064E-03  3180   0.406E-01    0.498E+00
DAV:   6    -0.177156810438E+03    0.57526E-03   -0.40292E-03  3270   0.253E-01    0.377E+00
DAV:   7    -0.177156414649E+03    0.39579E-03   -0.54865E-04  2430   0.159E-01
   1 F= -.17715641E+03 E0= -.17715641E+03  d E =-.532025E-68  mag=    20.0000
```

These are its levels at every point that was run.

```
 spin component 1
 k-point     1 :       0.0000    0.0000    0.0000
  band No.  band energies     occupation
    247       2.2720      1.00000
    248       2.2943      1.00000
    249       3.8600      0.00000
    250       4.2758      0.00000
 k-point     2 :       0.3333    0.0000    0.0000
  band No.  band energies     occupation
    247       2.2262      1.00000
    248       2.3505      1.00000
    249       4.0686      0.00000
    250       4.2310      0.00000
 k-point     3 :       0.4000    0.5000    0.0000
  band No.  band energies     occupation
    247       2.2586      1.00000
    248       2.3209      1.00000
    249       4.1017      0.00000
    250       4.1801      0.00000
 spin component 2
 k-point     1 :       0.0000    0.0000    0.0000
  band No.  band energies     occupation
    227       2.2035      1.00000
    228       2.2758      1.00000
    229       3.8590      0.00000
    230       4.2776      0.00000
 k-point     2 :       0.3333    0.0000    0.0000
  band No.  band energies     occupation
    227       1.9986      1.00000
    228       2.0268      1.00000
    229       4.0694      0.00000
    230       4.2316      0.00000
 k-point     3 :       0.4000    0.5000    0.0000
  band No.  band energies     occupation
    227       1.9738      1.00000
    228       2.0617      1.00000
    229       4.1022      0.00000
    230       4.1812      0.00000
```

The valence top lies at (0.333, 0, 0) in spin 1 and the conduction bottom at Γ in spin 2, so the gap is 3.8590 − 2.3505 = 1.509 eV. Among these points the least direct gap is 1.566 eV, at Γ. At the same settings the hybrid thus changes the gap by +0.515 eV. Those settings, with no rVV10, a lower cutoff and fewer points, take the gap from r²SCAN+rVV10+U's 1.020 to 0.993 eV, which no error bar here covers. Against the gap of the spectrum's own bands, HSE06's lies 1.5085 − 1.0200 = 0.4885 eV higher. Moving all their empty levels up by that puts their least direct gap at 1.042 + 0.488 = 1.53 eV.

These are the gaps within each spin, from the levels of those two runs.

| Spin | r²SCAN+U (eV) | HSE06 (eV) | Change |
| --- | --- | --- | --- |
| 1 | 0.994 | 1.510 | +0.516 |
| 2 | 1.050 | 1.584 | +0.534 |

For an error bar both were run again on a 2×1×1 mesh. First r²SCAN+U, then HSE06:

```
 spin component 1
 k-point     3 :       0.4000    0.5000    0.0000
  band No.  band energies     occupation
    247       2.6626      1.00000
    248       2.7233      1.00000
    249       3.9684      0.00000
    250       4.0450      0.00000
 spin component 2
 k-point     1 :       0.0000    0.0000    0.0000
  band No.  band energies     occupation
    227       2.6094      1.00000
    228       2.6914      1.00000
    229       3.7407      0.00000
    230       4.1450      0.00000
```

```
 spin component 1
 k-point     3 :       0.4000    0.5000    0.0000
  band No.  band energies     occupation
    247       2.2734      1.00000
    248       2.3344      1.00000
    249       4.1134      0.00000
    250       4.1901      0.00000
 spin component 2
 k-point     1 :       0.0000    0.0000    0.0000
  band No.  band energies     occupation
    227       2.2164      1.00000
    228       2.2806      1.00000
    229       3.8688      0.00000
    230       4.2901      0.00000
```

Here the gaps are 3.7407 − 2.7233 = 1.017 eV and 3.8688 − 2.3344 = 1.534 eV, so the hybrid's change is +0.517 eV. HSE06's gaps on the two meshes differ by |1.5085 − 1.5344| = 0.0259 eV.

Heavy atoms' orbitals make up part of the band edges, so r²SCAN+U was also run with spinors and spin–orbit coupling, self-consistently on a 3×1×1 mesh with the points where the band edges lay without a U added, and with the spins along z. Without the coupling it gave edges that are already printed above. These are the edges with it, where each level holds one electron.

```
 k-point     1 :       0.0000    0.0000    0.0000
  band No.  band energies     occupation
    473       2.7618      1.00000
    474       2.7715      1.00000
    475       2.8587      1.00000
    476       2.8607      1.00000
    477       3.7835      0.00000
    478       3.7849      0.00000
    479       4.1830      0.00000
    480       4.1864      0.00000
```

The gap goes from 3.7319 − 2.7389 = 0.993 eV to 3.7835 − 2.8607 = 0.923 eV, a change of -0.070 eV. Added to HSE06's gap, that gives 1.44 eV. The spectrum below leaves the coupling out.

#### Which transitions are allowed

A transition's oscillator strength along an axis is f = ΔE |r|² / (ħ²/2m), with r the dipole between its two states, read from VASP's file WAVEDER. It is added up over degenerate levels, for one spin. ħ²/2m is 3.810 eV Å². Here and below, physical constants are CODATA's. V1 is the highest filled band and C1 the lowest empty one. Here a transition counts as allowed if f reaches 0.05 along some axis, as forbidden if it stays under 0.001, and as weak in between. These are the lowest at the points of the further run, among those from at most the 11 highest filled bands to at most the 7 lowest empty ones, with r²SCAN+rVV10+U's own energies.

At (-0.167, 0.25, 0):

| ΔE (eV) | Spin | From | To | r² along x, y, z (Å²) | f along x | f along y | f along z | Kind |
| --- | --- | --- | --- | --- | --- | --- | --- | --- |
| 1.174 | 1 | V1 (I p 74%, Ag d 14% and Mn d 10%) | C1 (I p 87%) | 0.0037, 0.0017, 0.0161 | 0.0011 | 0.0005 | 0.0050 | weak |
| 1.206 | 1 | V2 (I p 74%, Ag d 13% and Mn d 11%) | C1 (I p 87%) | 0.0166, 0.0181, 0.1774 | 0.0053 | 0.0057 | 0.0562 | allowed |
| 1.248 | 1 | V3 (I p 70% and Ag d 19%) | C1 (I p 87%) | 0.0052, 0.0130, 0.0033 | 0.0017 | 0.0043 | 0.0011 | weak |
| 1.273 | 2 | V1 (I p 71% and Ag d 27%) | C1 (I p 87%) | 0.0193, 0.0287, 0.4604 | 0.0065 | 0.0096 | 0.1538 | allowed |
| 1.289 | 1 | V4 (I p 70% and Ag d 18%) | C1 (I p 87%) | 0.1077, 0.0374, 0.1435 | 0.0364 | 0.0126 | 0.0485 | weak |
| 1.334 | 2 | V2 (I p 71% and Ag d 26%) | C1 (I p 87%) | 0.0427, 0.0070, 0.0957 | 0.0149 | 0.0025 | 0.0335 | weak |
| 1.347 | 1 | V5 (I p 70% and Ag d 21%) | C1 (I p 87%) | 0.0201, 0.0189, 0.5959 | 0.0071 | 0.0067 | 0.2107 | allowed |
| 1.355 | 1 | V6 (I p 70%, Ag d 18% and Mn d 11%) | C1 (I p 87%) | 0.0770, 0.0375, 0.3684 | 0.0274 | 0.0133 | 0.1310 | allowed |
| 1.355 | 2 | V3 (I p 74% and Ag d 23%) | C1 (I p 87%) | 0.0617, 0.0624, 0.6226 | 0.0220 | 0.0222 | 0.2214 | allowed |
| 1.405 | 1 | V1 (I p 74%, Ag d 14% and Mn d 10%) | C2 (I p 88%) | 0.0440, 0.0175, 0.0156 | 0.0162 | 0.0065 | 0.0057 | weak |
| 1.406 | 1 | V7 (I p 73%, Ag d 14% and Mn d 12%) | C1 (I p 87%) | 0.0363, 0.0014, 0.1462 | 0.0134 | 0.0005 | 0.0539 | allowed |
| 1.418 | 2 | V4 (I p 72% and Ag d 25%) | C1 (I p 87%) | 0.1917, 0.0908, 0.7280 | 0.0713 | 0.0338 | 0.2709 | allowed |

At (0.4, 0.5, 0):

| ΔE (eV) | Spin | From | To | r² along x, y, z (Å²) | f along x | f along y | f along z | Kind |
| --- | --- | --- | --- | --- | --- | --- | --- | --- |
| 1.247 | 1 | V1 (I p 72%, Mn d 15% and Ag d 12%) | C1 (I p 90%) | 0.0130, 0.0022, 0.0088 | 0.0043 | 0.0007 | 0.0029 | weak |
| 1.309 | 1 | V2 (I p 71%, Mn d 16% and Ag d 11%) | C1 (I p 90%) | 0.0045, 0.0232, 0.0637 | 0.0015 | 0.0080 | 0.0219 | weak |
| 1.324 | 1 | V1 (I p 72%, Mn d 15% and Ag d 12%) | C2 (I p 90%) | 0.0636, 0.1300, 0.3068 | 0.0221 | 0.0452 | 0.1066 | allowed |
| 1.347 | 1 | V3 (I p 70%, Mn d 16% and Ag d 13%) | C1 (I p 90%) | 0.0358, 0.0011, 0.0318 | 0.0127 | 0.0004 | 0.0112 | weak |
| 1.386 | 1 | V2 (I p 71%, Mn d 16% and Ag d 11%) | C2 (I p 90%) | 0.0331, 0.0019, 0.0178 | 0.0120 | 0.0007 | 0.0065 | weak |
| 1.424 | 1 | V3 (I p 70%, Mn d 16% and Ag d 13%) | C2 (I p 90%) | 0.0269, 0.0037, 0.1032 | 0.0100 | 0.0014 | 0.0386 | weak |
| 1.443 | 1 | V4 (I p 72% and Mn d 18%) | C1 (I p 90%) | 0.0138, 0.0053, 0.0048 | 0.0052 | 0.0020 | 0.0018 | weak |
| 1.474 | 2 | V1 (I p 69% and Ag d 28%) | C1 (I p 90%) | 0.0101, 0.0180, 0.1492 | 0.0039 | 0.0070 | 0.0577 | allowed |
| 1.485 | 1 | V1 (I p 72%, Mn d 15% and Ag d 12%) | C3 (I p 90%) | 0.0697, 0.0217, 0.2763 | 0.0272 | 0.0084 | 0.1077 | allowed |
| 1.517 | 1 | V5 (I p 69%, Ag d 18% and Mn d 12%) | C1 (I p 90%) | 0.0786, 0.0196, 0.3021 | 0.0313 | 0.0078 | 0.1202 | allowed |
| 1.519 | 1 | V4 (I p 72% and Mn d 18%) | C2 (I p 90%) | 0.0044, 0.0017, 0.0964 | 0.0018 | 0.0007 | 0.0384 | weak |
| 1.548 | 1 | V2 (I p 71%, Mn d 16% and Ag d 11%) | C3 (I p 90%) | 0.0174, 0.0247, 0.1714 | 0.0071 | 0.0100 | 0.0696 | allowed |

At Γ:

| ΔE (eV) | Spin | From | To | r² along x, y, z (Å²) | f along x | f along y | f along z | Kind |
| --- | --- | --- | --- | --- | --- | --- | --- | --- |
| 1.042 | 1 | V1 (I p 69% and Ag d 25%) | C1 (I p 84%) | 0.0086, 0.2623, 0.5177 | 0.0024 | 0.0717 | 0.1416 | allowed |
| 1.050 | 2 | V1 (I p 66% and Ag d 33%) | C1 (I p 84%) | 0.1168, 0.5731, 1.3344 | 0.0322 | 0.1580 | 0.3679 | allowed |
| 1.066 | 1 | V2 (I p 70% and Ag d 19%) | C1 (I p 84%) | 0.2146, 0.2599, 0.7886 | 0.0601 | 0.0727 | 0.2207 | allowed |
| 1.138 | 2 | V2 (I p 79% and Ag d 19%) | C1 (I p 84%) | 0.0257, 0.1399, 0.1636 | 0.0077 | 0.0418 | 0.0488 | weak |
| 1.141 | 1 | V3 (I p 74% and Ag d 20%) | C1 (I p 84%) | 0.1386, 0.0029, 0.0087 | 0.0415 | 0.0009 | 0.0026 | weak |
| 1.165 | 1 | V4 (I p 68% and Ag d 27%) | C1 (I p 84%) | 0.0213, 0.2834, 0.6672 | 0.0065 | 0.0866 | 0.2040 | allowed |
| 1.190 | 2 | V3 (I p 69% and Ag d 29%) | C1 (I p 84%) | 0.0011, 0.4719, 1.4469 | 0.0003 | 0.1474 | 0.4518 | allowed |
| 1.202 | 1 | V5 (I p 69% and Ag d 21%) | C1 (I p 84%) | 0.1032, 0.4024, 0.5517 | 0.0325 | 0.1269 | 0.1740 | allowed |
| 1.220 | 2 | V4 (I p 70% and Ag d 27%) | C1 (I p 84%) | 0.3949, 0.2578, 0.8695 | 0.1265 | 0.0826 | 0.2785 | allowed |
| 1.256 | 1 | V6 (I p 72% and Ag d 22%) | C1 (I p 84%) | 0.0082, 0.2183, 1.2431 | 0.0027 | 0.0720 | 0.4098 | allowed |
| 1.282 | 1 | V7 (I p 71% and Ag d 19%) | C1 (I p 84%) | 0.0782, 0.1184, 0.7647 | 0.0263 | 0.0398 | 0.2572 | allowed |
| 1.284 | 2 | V5 (I p 73% and Ag d 24%) | C1 (I p 84%) | 0.0277, 0.0006, 0.3287 | 0.0094 | 0.0002 | 0.1108 | allowed |

The lowest transition, at Γ, goes from I p 69% and Ag d 25% to I p 84%. It is allowed, with f = 0.142 along z.

#### The spectrum

These are rows of VASP's imaginary part, every 0.1 eV and then every 0.5, on the 3×2×1 mesh, from just under the gap, before any shift.

```
  frequency dependent IMAGINARY DIELECTRIC FUNCTION (independent particle, no local field effects) density-density
     E(ev)      X         Y         Z
    0.800000    0.000000    0.000000    0.000000
    0.900000    0.000004    0.000002    0.000021
    1.000000    0.000670    0.000366    0.003238
    1.100000    0.022965    0.011223    0.087391
    1.200000    0.188406    0.087776    0.647677
    1.300000    0.526410    0.268674    2.416155
    1.400000    0.839865    0.647661    6.563644
    1.500000    1.212298    1.242914   12.575127
    1.600000    2.174877    1.433249   16.874240
    1.700000    3.542199    1.439053   18.497093
    1.800000    4.265367    1.344828   16.325334
    1.900000    4.221945    1.153477   12.149963
    2.000000    4.105868    1.181683   10.488229
    2.100000    3.622424    1.001883    9.857783
    2.200000    2.910567    0.767775    7.745006
    2.300000    2.511555    0.688870    6.198779
    2.400000    2.033065    0.601595    5.193118
    2.500000    1.364221    0.564418    3.880665
    2.600000    1.135107    0.622213    3.606622
    2.700000    1.106782    0.542739    3.155437
    2.800000    0.991586    0.385714    2.711294
    2.900000    0.800578    0.278840    2.009530
    3.000000    0.657012    0.231811    1.424532
    3.100000    0.483919    0.203528    1.203718
    3.200000    0.411491    0.194199    1.196210
    3.300000    0.397473    0.165612    1.080170
    3.400000    0.318758    0.156949    1.055143
    3.500000    0.367909    0.188001    1.221337
    3.600000    0.550680    0.263230    1.569232
    3.700000    0.791491    0.457082    1.572308
    3.800000    0.995799    0.693007    1.525569
    3.900000    1.329979    1.015419    1.916861
    4.000000    1.884324    1.532533    2.560527
    4.100000    2.196354    1.954204    2.918405
    4.200000    2.156687    2.310385    2.991714
    4.300000    2.282426    2.807602    3.180953
    4.400000    2.510725    3.427814    3.734937
    4.500000    2.779546    3.916306    4.003249
    4.600000    2.816637    4.260807    4.352687
    4.700000    2.791238    4.393006    4.556894
    4.800000    3.072355    4.726923    4.307464
    4.900000    3.113306    5.081073    4.073753
    5.000000    3.103747    5.235568    4.153458
    5.100000    3.110146    5.088267    4.061530
    5.200000    3.210417    4.829166    4.033056
    5.300000    3.612542    4.804308    4.561030
    5.400000    4.091460    4.913260    5.193434
    5.500000    3.875089    5.071863    5.043721
    5.600000    3.756411    5.211594    5.025300
    5.700000    3.674728    5.097864    5.310180
    5.800000    3.989889    5.129678    5.646952
    5.900000    4.366505    5.633484    6.049598
    6.000000    4.636063    6.036662    6.219399
    6.100000    5.270458    6.770793    6.349764
    6.200000    5.670943    6.954509    6.217362
    6.300000    5.938975    6.852420    6.168080
    6.400000    6.485697    6.674914    6.480952
    6.500000    7.003732    6.753670    6.310798
    6.600000    7.077966    6.732081    6.266165
    6.700000    6.825858    6.516152    6.206194
    6.800000    6.792368    6.166906    5.868746
    6.900000    7.106362    6.096846    5.680774
    7.000000    7.362116    6.212629    5.769512
    7.100000    7.333592    5.987356    5.772015
    7.200000    7.240050    5.965124    5.749793
    7.300000    7.037906    6.131747    5.680162
    7.400000    6.965652    6.103225    5.669080
    7.500000    6.638058    5.850542    5.581082
    7.600000    6.466786    5.759949    5.448848
    7.700000    6.200739    5.668536    5.508632
    7.800000    5.954514    5.580239    5.429770
    7.900000    5.712496    5.469115    5.207093
    8.000000    5.432670    5.174468    4.942721
    8.100000    5.218778    4.761326    4.716901
    8.200000    5.095979    4.633965    4.589037
    8.300000    5.038833    4.480999    4.520765
    8.400000    4.828526    4.382428    4.476463
    8.500000    4.524916    4.286875    4.264616
    8.600000    4.425998    4.141432    4.114145
    8.700000    4.403752    4.045225    4.148904
    8.800000    4.331684    3.977271    4.196001
    8.900000    4.233423    3.952309    3.989900
    9.000000    4.117582    4.013237    3.648021
    9.100000    4.036240    3.959674    3.466111
    9.200000    3.979879    3.783384    3.324006
    9.300000    3.819732    3.736274    3.212033
    9.400000    3.646939    3.718458    3.077957
    9.500000    3.518062    3.623263    2.991057
    9.600000    3.512127    3.520106    2.940541
    9.700000    3.405925    3.423427    2.906249
    9.800000    3.260573    3.338553    2.783195
    9.900000    3.176479    3.252104    2.676804
   10.000000    3.133798    3.236388    2.608007
   10.100000    3.064016    3.130154    2.587239
   10.200000    3.013480    3.070081    2.534176
   10.300000    2.981345    3.022818    2.478811
   10.400000    2.894107    2.981116    2.384736
   10.500000    2.831949    3.004309    2.325641
   10.600000    2.728211    2.928986    2.332158
   10.700000    2.499314    2.826939    2.345790
   10.800000    2.347428    2.800814    2.317806
   10.900000    2.306897    2.643522    2.267200
   11.000000    2.277603    2.543472    2.224673
   11.500000    1.804856    2.090981    1.847222
   12.000000    1.515008    1.684773    1.501478
   12.500000    1.314056    1.489637    1.200901
   13.000000    1.144659    1.303355    1.103573
   13.500000    1.058874    1.073226    0.937260
   14.000000    0.935315    0.957624    0.836736
   14.500000    0.866623    0.852808    0.754800
   15.000000    0.829746    0.818509    0.726986
   15.500000    0.709372    0.722246    0.684092
   16.000000    0.695553    0.660528    0.578668
   16.500000    0.652001    0.596986    0.537434
   17.000000    0.552265    0.506049    0.462391
   17.500000    0.451859    0.457440    0.448301
   18.000000    0.381313    0.383352    0.381621
   18.500000    0.349192    0.348404    0.361950
   19.000000    0.324093    0.323498    0.311285
   19.500000    0.281036    0.289843    0.284114
   20.000000    0.276144    0.282096    0.267191
   20.500000    0.279059    0.285167    0.268480
   21.000000    0.317989    0.300351    0.282040
   21.500000    0.450393    0.436178    0.313058
   22.000000    0.345761    0.376021    0.421992
```

Every transition under 30 eV was moved up by the 0.488 eV that brings the gap to HSE06's, with its dipole kept, and ε₁ was found again. That takes the mean static permittivity from 6.63 to 5.94, with principal values from 4.43 to 8.34.

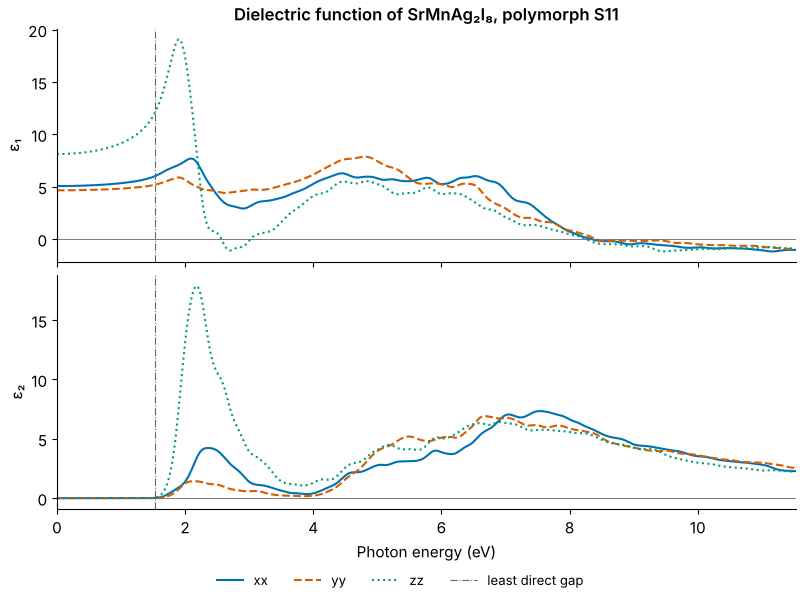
The real (top) and imaginary (bottom) diagonal parts of the dielectric tensor from independent transitions in r²SCAN+rVV10+U, moved up by 0.49 eV to HSE06's gap, smoothed by 0.05 eV.

The table gives the tensor that results, in the axes above, each value as a mean over 0.02 eV. The complex index is n + ik = √ε, the absorption coefficient is α = 4πk/λ, and the reflectance face on is |(√ε − 1)/(√ε + 1)|². In the table n, k and α are those of the mean of the tensor's diagonal, and R is the mean over its three principal polarisations.

| Energy (eV) | ε₁ xx | ε₁ yy | ε₁ zz | ε₁ xy | ε₁ xz | ε₁ yz | ε₂ xx | ε₂ yy | ε₂ zz | ε₂ xy | ε₂ xz | ε₂ yz | n | k | α (1/µm) | R (%) |
| --- | --- | --- | --- | --- | --- | --- | --- | --- | --- | --- | --- | --- | --- | --- | --- | --- |
| 0.0 | 5.06 | 4.65 | 8.11 | -0.04 | -0.03 | 0.90 | 0.00 | 0.00 | 0.00 | 0.00 | 0.00 | 0.00 | 2.437 | 0.000 | 0.00 | 17.0 |
| 0.5 | 5.12 | 4.69 | 8.33 | -0.05 | -0.03 | 0.95 | 0.00 | 0.00 | 0.00 | 0.00 | 0.00 | 0.00 | 2.458 | 0.000 | 0.00 | 17.3 |
| 0.6 | 5.14 | 4.70 | 8.43 | -0.05 | -0.03 | 0.98 | 0.00 | 0.00 | 0.00 | 0.00 | 0.00 | 0.00 | 2.468 | 0.000 | 0.00 | 17.4 |
| 0.7 | 5.18 | 4.72 | 8.56 | -0.05 | -0.04 | 1.00 | 0.00 | 0.00 | 0.00 | 0.00 | 0.00 | 0.00 | 2.480 | 0.000 | 0.00 | 17.5 |
| 0.8 | 5.22 | 4.75 | 8.71 | -0.05 | -0.04 | 1.04 | 0.00 | 0.00 | 0.00 | 0.00 | 0.00 | 0.00 | 2.495 | 0.000 | 0.00 | 17.7 |
| 0.9 | 5.27 | 4.77 | 8.90 | -0.05 | -0.04 | 1.08 | 0.00 | 0.00 | 0.00 | 0.00 | 0.00 | 0.00 | 2.513 | 0.000 | 0.00 | 17.9 |
| 1.0 | 5.33 | 4.81 | 9.14 | -0.05 | -0.04 | 1.13 | 0.00 | 0.00 | 0.00 | 0.00 | 0.00 | 0.00 | 2.535 | 0.000 | 0.00 | 18.2 |
| 1.1 | 5.40 | 4.85 | 9.42 | -0.05 | -0.04 | 1.20 | 0.00 | 0.00 | 0.00 | 0.00 | 0.00 | 0.00 | 2.561 | 0.000 | 0.00 | 18.5 |
| 1.2 | 5.49 | 4.90 | 9.78 | -0.06 | -0.05 | 1.28 | 0.00 | 0.00 | 0.00 | 0.00 | 0.00 | 0.00 | 2.593 | 0.000 | 0.00 | 18.8 |
| 1.3 | 5.59 | 4.96 | 10.23 | -0.06 | -0.05 | 1.39 | 0.00 | 0.00 | 0.00 | 0.00 | 0.00 | 0.00 | 2.632 | 0.000 | 0.00 | 19.3 |
| 1.4 | 5.73 | 5.03 | 10.83 | -0.06 | -0.05 | 1.52 | 0.00 | 0.00 | 0.00 | 0.00 | 0.00 | 0.00 | 2.683 | 0.000 | 0.00 | 19.8 |
| 1.5 | 5.92 | 5.14 | 11.67 | -0.06 | -0.05 | 1.72 | 0.00 | 0.00 | 0.00 | 0.00 | 0.00 | 0.00 | 2.752 | 0.000 | 0.00 | 20.6 |
| 1.6 | 6.20 | 5.29 | 12.97 | -0.06 | -0.01 | 2.03 | 0.03 | 0.02 | 0.12 | 0.00 | -0.01 | 0.03 | 2.855 | 0.010 | 0.16 | 21.6 |
| 1.7 | 6.56 | 5.49 | 14.95 | -0.02 | 0.12 | 2.49 | 0.22 | 0.11 | 0.75 | 0.02 | 0.09 | 0.19 | 3.001 | 0.060 | 1.03 | 23.0 |
| 1.8 | 6.82 | 5.73 | 17.53 | -0.04 | 0.07 | 3.11 | 0.56 | 0.29 | 2.71 | 0.13 | 0.52 | 0.61 | 3.172 | 0.187 | 3.41 | 24.5 |
| 1.9 | 7.05 | 5.94 | 19.62 | -0.25 | -0.70 | 3.72 | 0.88 | 0.73 | 7.35 | 0.21 | 0.88 | 1.81 | 3.328 | 0.449 | 8.65 | 26.1 |
| 2.0 | 7.44 | 5.68 | 17.71 | -0.49 | -1.67 | 3.04 | 1.31 | 1.31 | 13.40 | 0.01 | 0.07 | 3.46 | 3.306 | 0.807 | 16.37 | 27.2 |
| 2.1 | 7.80 | 5.24 | 13.09 | -0.50 | -1.61 | 1.72 | 2.32 | 1.43 | 17.17 | -0.33 | -1.32 | 4.08 | 3.152 | 1.106 | 23.54 | 28.2 |
| 2.2 | 7.26 | 4.95 | 7.15 | -0.16 | -0.13 | 0.45 | 3.69 | 1.43 | 18.30 | -0.66 | -2.36 | 4.12 | 2.880 | 1.356 | 30.23 | 29.0 |
| 2.3 | 5.99 | 4.70 | 1.92 | 0.27 | 1.19 | -0.52 | 4.25 | 1.30 | 15.61 | -0.42 | -1.40 | 3.51 | 2.491 | 1.416 | 33.00 | 28.9 |
| 2.4 | 5.07 | 4.66 | 0.70 | 0.21 | 1.21 | -0.77 | 4.23 | 1.16 | 11.88 | -0.17 | -0.61 | 2.86 | 2.259 | 1.274 | 30.99 | 27.4 |
| 2.5 | 4.18 | 4.53 | 0.74 | 0.19 | 1.24 | -0.99 | 4.05 | 1.17 | 10.49 | -0.16 | -0.20 | 2.67 | 2.151 | 1.217 | 30.83 | 26.2 |
| 2.6 | 3.48 | 4.38 | -0.47 | 0.26 | 1.14 | -1.39 | 3.53 | 0.97 | 9.75 | -0.03 | 0.49 | 2.26 | 1.977 | 1.202 | 31.69 | 25.7 |
| 2.7 | 3.17 | 4.43 | -1.28 | 0.12 | 0.46 | -1.45 | 2.87 | 0.76 | 7.45 | 0.11 | 0.80 | 1.69 | 1.783 | 1.036 | 28.34 | 24.1 |
| 2.8 | 3.08 | 4.52 | -0.76 | 0.00 | -0.06 | -1.35 | 2.47 | 0.68 | 6.10 | 0.07 | 0.65 | 1.40 | 1.749 | 0.882 | 25.03 | 22.2 |
| 2.9 | 2.85 | 4.58 | -0.86 | -0.06 | -0.37 | -1.30 | 1.96 | 0.59 | 5.03 | 0.01 | 0.21 | 1.07 | 1.664 | 0.759 | 22.32 | 21.1 |
| 3.0 | 3.07 | 4.71 | -0.13 | -0.04 | -0.15 | -1.03 | 1.32 | 0.57 | 3.80 | -0.13 | -0.27 | 0.91 | 1.693 | 0.560 | 17.04 | 17.9 |
| 3.1 | 3.45 | 4.73 | 0.42 | 0.11 | 0.27 | -0.98 | 1.12 | 0.62 | 3.56 | -0.12 | -0.21 | 1.02 | 1.765 | 0.500 | 15.72 | 17.0 |
| 3.2 | 3.61 | 4.67 | 0.56 | 0.13 | 0.31 | -1.13 | 1.11 | 0.53 | 3.13 | -0.01 | 0.04 | 0.91 | 1.775 | 0.447 | 14.49 | 16.4 |
| 3.3 | 3.64 | 4.76 | 0.66 | 0.08 | 0.20 | -1.17 | 0.97 | 0.37 | 2.66 | 0.04 | 0.13 | 0.71 | 1.777 | 0.376 | 12.56 | 15.4 |
| 3.4 | 3.77 | 4.92 | 0.96 | 0.05 | 0.14 | -1.10 | 0.78 | 0.27 | 1.89 | 0.04 | 0.10 | 0.49 | 1.814 | 0.269 | 9.28 | 13.3 |
| 3.5 | 3.93 | 5.09 | 1.61 | 0.03 | 0.14 | -0.97 | 0.64 | 0.23 | 1.39 | 0.04 | 0.10 | 0.35 | 1.892 | 0.199 | 7.06 | 11.4 |
| 3.6 | 4.13 | 5.26 | 2.26 | 0.01 | 0.15 | -0.81 | 0.47 | 0.20 | 1.20 | 0.05 | 0.11 | 0.30 | 1.976 | 0.157 | 5.74 | 11.5 |
| 3.7 | 4.42 | 5.43 | 2.73 | 0.00 | 0.11 | -0.73 | 0.41 | 0.19 | 1.19 | 0.04 | 0.15 | 0.32 | 2.053 | 0.146 | 5.46 | 12.4 |
| 3.8 | 4.61 | 5.62 | 3.12 | -0.02 | 0.05 | -0.69 | 0.39 | 0.16 | 1.06 | 0.04 | 0.14 | 0.28 | 2.113 | 0.127 | 4.89 | 13.0 |
| 3.9 | 4.90 | 5.87 | 3.67 | -0.02 | 0.03 | -0.60 | 0.32 | 0.16 | 1.07 | 0.02 | 0.09 | 0.27 | 2.197 | 0.117 | 4.63 | 14.2 |
| 4.0 | 5.27 | 6.14 | 4.14 | -0.02 | 0.06 | -0.52 | 0.38 | 0.20 | 1.27 | 0.03 | 0.07 | 0.29 | 2.281 | 0.135 | 5.47 | 15.5 |
| 4.1 | 5.59 | 6.48 | 4.33 | -0.04 | 0.06 | -0.48 | 0.58 | 0.28 | 1.59 | 0.04 | 0.10 | 0.39 | 2.344 | 0.174 | 7.25 | 16.6 |
| 4.2 | 5.81 | 6.82 | 4.43 | -0.07 | 0.03 | -0.51 | 0.82 | 0.49 | 1.56 | 0.02 | 0.10 | 0.44 | 2.392 | 0.200 | 8.51 | 17.3 |
| 4.3 | 6.01 | 7.11 | 4.92 | -0.06 | 0.02 | -0.56 | 1.03 | 0.72 | 1.54 | 0.00 | 0.08 | 0.48 | 2.462 | 0.223 | 9.70 | 18.3 |
| 4.4 | 6.28 | 7.47 | 5.45 | -0.07 | -0.04 | -0.63 | 1.39 | 1.07 | 1.99 | 0.01 | 0.06 | 0.52 | 2.547 | 0.291 | 12.99 | 19.7 |
| 4.5 | 6.26 | 7.64 | 5.51 | -0.05 | 0.04 | -0.78 | 1.94 | 1.60 | 2.62 | -0.01 | -0.08 | 0.52 | 2.574 | 0.398 | 18.17 | 20.6 |
| 4.6 | 5.95 | 7.66 | 5.33 | -0.07 | 0.19 | -0.91 | 2.21 | 1.99 | 2.94 | 0.05 | 0.07 | 0.40 | 2.556 | 0.465 | 21.70 | 20.7 |
| 4.7 | 5.84 | 7.76 | 5.29 | -0.13 | 0.03 | -0.97 | 2.16 | 2.34 | 3.00 | 0.03 | 0.17 | 0.21 | 2.557 | 0.488 | 23.27 | 20.8 |
| 4.8 | 5.96 | 7.91 | 5.54 | -0.20 | -0.04 | -0.90 | 2.30 | 2.87 | 3.24 | 0.03 | 0.03 | 0.02 | 2.600 | 0.539 | 26.21 | 21.5 |
| 4.9 | 5.96 | 7.77 | 5.49 | -0.32 | 0.09 | -0.78 | 2.54 | 3.50 | 3.80 | -0.11 | -0.04 | -0.05 | 2.608 | 0.629 | 31.25 | 22.2 |
| 5.0 | 5.81 | 7.45 | 5.24 | -0.21 | 0.18 | -0.74 | 2.81 | 3.99 | 4.04 | -0.33 | 0.06 | -0.08 | 2.580 | 0.700 | 35.49 | 22.5 |
| 5.1 | 5.60 | 7.07 | 5.05 | -0.02 | 0.17 | -0.63 | 2.79 | 4.27 | 4.40 | -0.27 | 0.16 | -0.20 | 2.544 | 0.750 | 38.79 | 22.5 |
| 5.2 | 5.74 | 6.87 | 4.54 | -0.06 | 0.08 | -0.44 | 2.82 | 4.40 | 4.53 | -0.23 | 0.25 | -0.11 | 2.514 | 0.779 | 41.07 | 22.6 |
| 5.3 | 5.64 | 6.71 | 4.23 | 0.00 | -0.02 | -0.51 | 3.09 | 4.78 | 4.26 | -0.30 | 0.21 | 0.05 | 2.488 | 0.813 | 43.65 | 22.6 |
| 5.4 | 5.52 | 6.30 | 4.36 | 0.08 | -0.08 | -0.65 | 3.09 | 5.10 | 4.06 | -0.25 | 0.16 | -0.04 | 2.465 | 0.828 | 45.34 | 22.4 |
| 5.5 | 5.51 | 5.79 | 4.39 | 0.07 | -0.05 | -0.61 | 3.11 | 5.23 | 4.15 | -0.24 | 0.07 | -0.22 | 2.440 | 0.853 | 47.52 | 22.4 |
| 5.6 | 5.59 | 5.36 | 4.41 | 0.12 | 0.01 | -0.38 | 3.13 | 5.07 | 4.07 | -0.31 | 0.13 | -0.33 | 2.416 | 0.846 | 48.02 | 22.1 |
| 5.7 | 5.77 | 5.26 | 4.74 | 0.30 | -0.06 | -0.18 | 3.25 | 4.85 | 4.08 | -0.29 | 0.14 | -0.17 | 2.439 | 0.832 | 48.08 | 22.2 |
| 5.8 | 5.91 | 5.28 | 5.01 | 0.38 | -0.09 | -0.12 | 3.68 | 4.78 | 4.64 | -0.10 | 0.11 | 0.04 | 2.484 | 0.879 | 51.65 | 23.2 |
| 5.9 | 5.49 | 5.36 | 4.59 | 0.28 | -0.09 | -0.28 | 4.09 | 4.92 | 5.19 | 0.08 | 0.07 | 0.34 | 2.463 | 0.961 | 57.49 | 23.9 |
| 6.0 | 5.20 | 5.22 | 4.21 | 0.14 | -0.09 | -0.61 | 3.85 | 5.09 | 5.02 | 0.05 | 0.08 | 0.26 | 2.410 | 0.965 | 58.70 | 23.5 |
| 6.1 | 5.30 | 5.06 | 4.38 | 0.15 | -0.12 | -0.70 | 3.73 | 5.23 | 5.07 | 0.00 | 0.01 | 0.20 | 2.418 | 0.967 | 59.78 | 23.6 |
| 6.2 | 5.55 | 4.91 | 4.35 | 0.14 | -0.06 | -0.98 | 3.68 | 5.07 | 5.33 | 0.02 | -0.03 | -0.01 | 2.424 | 0.968 | 60.85 | 23.8 |
| 6.3 | 5.88 | 5.28 | 4.32 | 0.12 | -0.01 | -0.92 | 4.05 | 5.17 | 5.69 | 0.01 | -0.06 | -0.42 | 2.482 | 1.001 | 63.91 | 24.6 |
| 6.4 | 5.84 | 5.28 | 3.98 | 0.17 | 0.09 | -0.70 | 4.39 | 5.67 | 6.07 | -0.05 | 0.03 | -0.61 | 2.490 | 1.080 | 70.04 | 25.6 |
| 6.5 | 6.03 | 5.25 | 3.61 | 0.28 | 0.00 | -0.51 | 4.69 | 6.12 | 6.25 | 0.05 | 0.13 | -0.77 | 2.501 | 1.137 | 74.90 | 26.5 |
| 6.6 | 5.95 | 4.77 | 3.17 | 0.23 | -0.10 | -0.05 | 5.35 | 6.86 | 6.36 | 0.23 | 0.08 | -0.83 | 2.486 | 1.245 | 83.27 | 27.7 |
| 6.7 | 5.62 | 3.94 | 2.81 | 0.01 | -0.09 | 0.21 | 5.71 | 6.92 | 6.18 | 0.31 | -0.05 | -0.44 | 2.411 | 1.301 | 88.32 | 28.0 |
| 6.8 | 5.50 | 3.52 | 2.84 | -0.15 | 0.06 | 0.15 | 5.98 | 6.81 | 6.20 | 0.13 | -0.01 | -0.21 | 2.389 | 1.325 | 91.31 | 28.2 |
| 6.9 | 5.29 | 3.22 | 2.45 | -0.09 | 0.00 | 0.13 | 6.57 | 6.68 | 6.48 | -0.01 | 0.08 | 0.00 | 2.364 | 1.391 | 97.25 | 29.0 |
| 7.0 | 4.64 | 2.95 | 2.05 | -0.05 | -0.05 | -0.12 | 7.06 | 6.79 | 6.32 | -0.03 | 0.11 | 0.19 | 2.309 | 1.455 | 103.25 | 29.6 |
| 7.1 | 3.89 | 2.48 | 1.84 | -0.06 | -0.16 | -0.40 | 7.04 | 6.71 | 6.28 | -0.10 | 0.04 | 0.06 | 2.230 | 1.497 | 107.71 | 29.9 |
| 7.2 | 3.59 | 2.12 | 1.45 | 0.08 | -0.17 | -0.37 | 6.79 | 6.48 | 6.16 | -0.19 | -0.11 | -0.21 | 2.155 | 1.503 | 109.65 | 29.7 |
| 7.3 | 3.53 | 1.99 | 1.28 | 0.22 | -0.01 | -0.20 | 6.82 | 6.14 | 5.82 | -0.09 | -0.26 | -0.18 | 2.112 | 1.482 | 109.63 | 29.2 |
| 7.4 | 3.30 | 2.05 | 1.36 | 0.20 | 0.26 | -0.25 | 7.15 | 6.12 | 5.68 | 0.02 | -0.16 | -0.09 | 2.114 | 1.494 | 112.05 | 29.3 |
| 7.5 | 2.76 | 1.78 | 1.30 | 0.20 | 0.30 | -0.34 | 7.35 | 6.18 | 5.76 | 0.04 | 0.12 | -0.11 | 2.082 | 1.545 | 117.43 | 30.1 |
| 7.6 | 2.23 | 1.61 | 1.14 | 0.22 | 0.07 | -0.42 | 7.32 | 5.96 | 5.77 | 0.12 | 0.30 | -0.21 | 2.028 | 1.566 | 120.64 | 30.3 |
| 7.7 | 1.77 | 1.64 | 0.94 | 0.13 | -0.10 | -0.41 | 7.22 | 5.99 | 5.75 | 0.21 | 0.16 | -0.37 | 1.991 | 1.587 | 123.83 | 30.6 |
| 7.8 | 1.42 | 1.40 | 0.78 | 0.07 | -0.09 | -0.28 | 7.03 | 6.15 | 5.66 | 0.18 | 0.07 | -0.50 | 1.948 | 1.611 | 127.37 | 31.0 |
| 7.9 | 1.01 | 1.00 | 0.66 | 0.02 | -0.07 | -0.09 | 6.95 | 6.07 | 5.66 | 0.18 | 0.02 | -0.54 | 1.895 | 1.643 | 131.59 | 31.5 |
| 8.0 | 0.68 | 0.80 | 0.41 | 0.02 | -0.06 | 0.09 | 6.59 | 5.83 | 5.58 | 0.14 | -0.02 | -0.41 | 1.826 | 1.643 | 133.26 | 31.6 |
| 8.1 | 0.49 | 0.69 | 0.33 | 0.01 | 0.02 | 0.03 | 6.45 | 5.76 | 5.47 | 0.18 | -0.07 | -0.27 | 1.791 | 1.645 | 135.08 | 31.7 |
| 8.2 | 0.19 | 0.48 | 0.15 | -0.05 | 0.14 | 0.02 | 6.16 | 5.66 | 5.50 | 0.16 | -0.01 | -0.33 | 1.740 | 1.659 | 137.89 | 32.1 |
| 8.3 | 0.08 | 0.30 | -0.14 | -0.05 | 0.13 | 0.15 | 5.94 | 5.58 | 5.41 | 0.14 | 0.12 | -0.31 | 1.691 | 1.668 | 140.29 | 32.5 |
| 8.4 | -0.14 | 0.01 | -0.38 | -0.11 | 0.07 | 0.16 | 5.69 | 5.44 | 5.18 | 0.15 | 0.19 | -0.16 | 1.623 | 1.674 | 142.53 | 33.0 |
| 8.5 | -0.19 | -0.24 | -0.49 | -0.13 | -0.03 | 0.13 | 5.41 | 5.11 | 4.91 | 0.06 | 0.23 | -0.10 | 1.556 | 1.652 | 142.34 | 32.8 |
| 8.6 | -0.23 | -0.21 | -0.50 | -0.09 | -0.14 | 0.06 | 5.19 | 4.74 | 4.70 | 0.01 | 0.17 | -0.05 | 1.513 | 1.612 | 140.51 | 32.1 |
| 8.7 | -0.21 | -0.16 | -0.50 | -0.02 | -0.14 | 0.03 | 5.09 | 4.62 | 4.58 | 0.02 | 0.04 | -0.09 | 1.498 | 1.591 | 140.30 | 31.7 |
| 8.8 | -0.36 | -0.17 | -0.52 | -0.05 | -0.06 | 0.04 | 5.01 | 4.46 | 4.52 | 0.09 | 0.02 | -0.05 | 1.471 | 1.586 | 141.44 | 31.7 |
| 8.9 | -0.51 | -0.15 | -0.68 | -0.11 | -0.04 | 0.00 | 4.80 | 4.37 | 4.44 | 0.06 | 0.06 | -0.06 | 1.434 | 1.582 | 142.71 | 31.9 |
| 9.0 | -0.50 | -0.21 | -0.73 | -0.11 | -0.05 | 0.02 | 4.50 | 4.28 | 4.24 | 0.00 | 0.07 | -0.06 | 1.394 | 1.556 | 141.97 | 31.7 |
| 9.1 | -0.39 | -0.21 | -0.67 | -0.06 | -0.04 | -0.01 | 4.42 | 4.12 | 4.10 | -0.02 | 0.07 | -0.04 | 1.381 | 1.526 | 140.78 | 31.0 |
| 9.2 | -0.44 | -0.17 | -0.67 | -0.04 | -0.06 | 0.00 | 4.40 | 4.04 | 4.17 | 0.01 | 0.12 | -0.05 | 1.378 | 1.525 | 142.18 | 30.9 |
| 9.3 | -0.51 | -0.16 | -0.90 | -0.05 | -0.14 | -0.01 | 4.32 | 3.97 | 4.19 | -0.01 | 0.10 | 0.01 | 1.355 | 1.535 | 144.69 | 31.4 |
| 9.4 | -0.57 | -0.12 | -1.17 | -0.02 | -0.14 | -0.08 | 4.22 | 3.96 | 3.96 | 0.00 | 0.04 | 0.00 | 1.317 | 1.534 | 146.18 | 31.9 |
| 9.5 | -0.62 | -0.19 | -1.19 | -0.02 | -0.13 | -0.10 | 4.11 | 4.02 | 3.63 | 0.01 | 0.02 | -0.05 | 1.286 | 1.523 | 146.67 | 32.1 |
| 9.6 | -0.65 | -0.36 | -1.13 | -0.02 | -0.13 | -0.08 | 4.03 | 3.94 | 3.44 | 0.04 | 0.00 | -0.05 | 1.257 | 1.513 | 147.23 | 32.2 |
| 9.7 | -0.74 | -0.39 | -1.08 | -0.06 | -0.11 | -0.15 | 3.97 | 3.77 | 3.31 | 0.05 | -0.02 | -0.03 | 1.228 | 1.499 | 147.34 | 32.1 |
| 9.8 | -0.84 | -0.36 | -1.07 | -0.08 | -0.11 | -0.18 | 3.80 | 3.73 | 3.20 | 0.01 | 0.00 | -0.16 | 1.204 | 1.486 | 147.60 | 32.2 |
| 9.9 | -0.85 | -0.44 | -1.03 | -0.07 | -0.14 | -0.08 | 3.62 | 3.71 | 3.07 | 0.01 | -0.04 | -0.20 | 1.178 | 1.470 | 147.52 | 32.1 |
| 10.0 | -0.79 | -0.52 | -0.97 | -0.08 | -0.10 | -0.04 | 3.52 | 3.62 | 2.98 | 0.02 | -0.08 | -0.18 | 1.161 | 1.452 | 147.14 | 31.7 |
| 10.1 | -0.82 | -0.56 | -0.94 | -0.11 | -0.07 | -0.03 | 3.51 | 3.51 | 2.93 | -0.02 | -0.10 | -0.18 | 1.148 | 1.445 | 147.97 | 31.7 |
| 10.2 | -0.90 | -0.58 | -0.96 | -0.08 | 0.00 | 0.00 | 3.39 | 3.42 | 2.90 | -0.06 | -0.07 | -0.20 | 1.123 | 1.441 | 148.96 | 31.9 |
| 10.3 | -0.90 | -0.61 | -1.00 | -0.07 | -0.03 | 0.06 | 3.25 | 3.32 | 2.77 | -0.04 | -0.02 | -0.17 | 1.093 | 1.425 | 148.76 | 32.0 |
| 10.4 | -0.86 | -0.58 | -0.94 | -0.09 | -0.02 | 0.07 | 3.17 | 3.25 | 2.66 | -0.07 | -0.05 | -0.12 | 1.080 | 1.401 | 147.65 | 31.5 |
| 10.5 | -0.88 | -0.62 | -0.89 | -0.07 | -0.01 | 0.09 | 3.12 | 3.23 | 2.61 | -0.10 | 0.01 | -0.10 | 1.071 | 1.394 | 148.39 | 31.4 |
| 10.6 | -0.89 | -0.66 | -0.88 | -0.03 | -0.07 | 0.07 | 3.05 | 3.12 | 2.58 | -0.13 | -0.01 | -0.03 | 1.053 | 1.385 | 148.81 | 31.4 |
| 10.7 | -0.90 | -0.64 | -0.88 | 0.03 | -0.05 | 0.01 | 3.01 | 3.07 | 2.53 | -0.11 | -0.05 | -0.05 | 1.043 | 1.375 | 149.16 | 31.3 |
| 10.8 | -0.96 | -0.66 | -0.89 | 0.03 | -0.01 | 0.02 | 2.97 | 3.01 | 2.47 | -0.08 | -0.03 | -0.06 | 1.025 | 1.374 | 150.44 | 31.7 |
| 10.9 | -1.01 | -0.65 | -0.87 | 0.04 | -0.02 | 0.02 | 2.89 | 2.99 | 2.38 | -0.08 | 0.00 | -0.05 | 1.009 | 1.364 | 150.65 | 31.7 |
| 11.0 | -1.07 | -0.72 | -0.81 | 0.07 | -0.06 | 0.01 | 2.82 | 3.00 | 2.32 | -0.05 | 0.01 | -0.07 | 0.996 | 1.364 | 152.06 | 31.9 |
| 11.1 | -1.18 | -0.82 | -0.77 | 0.05 | -0.09 | 0.02 | 2.70 | 2.91 | 2.33 | 0.00 | -0.04 | -0.07 | 0.970 | 1.365 | 153.56 | 32.5 |
| 11.2 | -1.20 | -0.83 | -0.80 | 0.02 | -0.05 | 0.03 | 2.48 | 2.83 | 2.35 | -0.03 | -0.09 | -0.07 | 0.943 | 1.354 | 153.68 | 32.9 |
| 11.3 | -1.10 | -0.92 | -0.85 | 0.06 | 0.02 | 0.05 | 2.34 | 2.78 | 2.31 | -0.03 | -0.08 | -0.05 | 0.922 | 1.344 | 153.93 | 33.0 |
| 11.4 | -1.03 | -0.96 | -0.88 | 0.05 | 0.02 | 0.03 | 2.30 | 2.62 | 2.26 | 0.02 | -0.02 | -0.01 | 0.900 | 1.329 | 153.58 | 33.1 |
| 11.5 | -1.05 | -0.91 | -0.92 | -0.01 | -0.01 | 0.00 | 2.28 | 2.54 | 2.22 | 0.03 | -0.01 | 0.00 | 0.888 | 1.321 | 154.02 | 33.2 |
| 12.0 | -0.96 | -0.97 | -0.89 | 0.07 | -0.01 | -0.04 | 1.80 | 2.09 | 1.84 | 0.02 | -0.06 | -0.01 | 0.771 | 1.239 | 150.64 | 34.0 |
| 12.5 | -0.78 | -0.99 | -0.93 | -0.01 | 0.00 | 0.01 | 1.51 | 1.68 | 1.49 | 0.03 | -0.03 | -0.08 | 0.671 | 1.162 | 147.19 | 35.2 |
| 13.0 | -0.70 | -0.71 | -0.73 | 0.04 | 0.02 | 0.09 | 1.31 | 1.49 | 1.20 | -0.01 | -0.03 | -0.08 | 0.632 | 1.055 | 138.95 | 33.1 |
| 13.5 | -0.55 | -0.64 | -0.55 | 0.01 | 0.01 | 0.06 | 1.14 | 1.31 | 1.10 | 0.01 | -0.02 | -0.01 | 0.608 | 0.974 | 133.21 | 31.2 |
| 14.0 | -0.39 | -0.55 | -0.49 | -0.01 | 0.01 | 0.03 | 1.06 | 1.07 | 0.93 | 0.01 | 0.00 | 0.00 | 0.570 | 0.896 | 127.09 | 30.3 |
| 14.5 | -0.30 | -0.44 | -0.36 | -0.01 | 0.01 | 0.02 | 0.93 | 0.95 | 0.83 | -0.01 | -0.02 | -0.01 | 0.552 | 0.820 | 120.51 | 28.4 |
| 15.0 | -0.22 | -0.32 | -0.13 | -0.01 | -0.02 | 0.05 | 0.86 | 0.85 | 0.76 | 0.00 | 0.00 | -0.02 | 0.561 | 0.733 | 111.46 | 24.5 |
| 15.5 | -0.18 | -0.23 | -0.24 | 0.01 | 0.01 | 0.02 | 0.83 | 0.82 | 0.72 | 0.00 | 0.01 | -0.03 | 0.547 | 0.720 | 113.06 | 24.9 |
| 16.0 | -0.09 | -0.18 | -0.15 | -0.01 | -0.02 | 0.03 | 0.71 | 0.72 | 0.68 | 0.00 | 0.02 | 0.01 | 0.536 | 0.656 | 106.44 | 23.2 |
| 16.5 | -0.06 | -0.11 | -0.10 | 0.00 | -0.01 | 0.01 | 0.69 | 0.66 | 0.58 | 0.01 | -0.01 | -0.01 | 0.529 | 0.608 | 101.65 | 21.9 |
| 17.0 | -0.07 | -0.09 | -0.02 | 0.00 | 0.00 | 0.01 | 0.65 | 0.60 | 0.54 | -0.01 | -0.02 | 0.00 | 0.519 | 0.573 | 98.69 | 21.3 |
| 17.5 | -0.03 | -0.03 | 0.05 | 0.00 | 0.00 | 0.01 | 0.55 | 0.50 | 0.46 | 0.00 | 0.00 | 0.01 | 0.500 | 0.505 | 89.55 | 20.1 |
| 18.0 | 0.01 | 0.05 | 0.09 | 0.00 | 0.01 | 0.01 | 0.45 | 0.46 | 0.45 | 0.01 | -0.01 | 0.00 | 0.504 | 0.448 | 81.77 | 18.2 |
| 18.5 | 0.11 | 0.10 | 0.14 | 0.00 | 0.00 | -0.01 | 0.38 | 0.38 | 0.38 | 0.01 | 0.00 | 0.00 | 0.507 | 0.375 | 70.34 | 15.9 |
| 19.0 | 0.18 | 0.18 | 0.19 | -0.01 | 0.00 | 0.00 | 0.35 | 0.35 | 0.36 | 0.00 | -0.01 | 0.00 | 0.537 | 0.327 | 63.02 | 13.0 |
| 19.5 | 0.24 | 0.24 | 0.25 | 0.00 | 0.00 | 0.00 | 0.32 | 0.32 | 0.31 | 0.00 | 0.00 | 0.00 | 0.567 | 0.281 | 55.56 | 10.5 |
| 20.0 | 0.32 | 0.30 | 0.32 | 0.01 | 0.00 | 0.00 | 0.28 | 0.29 | 0.28 | 0.00 | 0.00 | -0.01 | 0.608 | 0.234 | 47.45 | 7.9 |
| 20.5 | 0.39 | 0.38 | 0.39 | 0.00 | 0.00 | 0.00 | 0.28 | 0.28 | 0.27 | 0.00 | 0.00 | -0.01 | 0.656 | 0.210 | 43.55 | 5.8 |
| 21.0 | 0.47 | 0.45 | 0.44 | 0.00 | -0.01 | 0.01 | 0.28 | 0.28 | 0.27 | 0.00 | 0.00 | 0.00 | 0.701 | 0.198 | 42.13 | 4.4 |
| 21.5 | 0.56 | 0.55 | 0.52 | 0.00 | 0.00 | 0.00 | 0.32 | 0.30 | 0.28 | 0.00 | -0.01 | 0.00 | 0.763 | 0.198 | 43.10 | 3.0 |
| 22.0 | 0.63 | 0.63 | 0.61 | 0.00 | 0.00 | 0.01 | 0.45 | 0.45 | 0.32 | 0.01 | 0.00 | -0.01 | 0.827 | 0.245 | 54.74 | 2.7 |
| 22.5 | 0.37 | 0.53 | 0.75 | 0.00 | 0.00 | 0.01 | 0.34 | 0.37 | 0.43 | 0.00 | 0.00 | 0.03 | 0.780 | 0.244 | 55.56 | 3.9 |

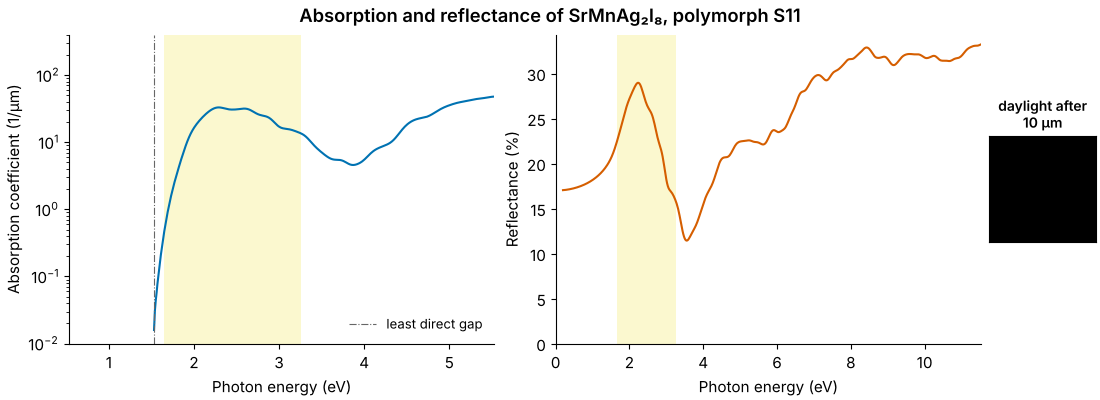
The absorption coefficient of the mean permittivity (left), and the reflectance face on as a mean over polarisations, smoothed by 0.05 eV (middle), moved up by 0.49 eV to HSE06's gap. Yellow marks the visible range. The square is the colour of daylight after 10 µm of the crystal, with no loss to reflection.

Daylight that has passed 10 µm of the crystal has the CIELAB coordinates L* 0, a* 0, b* 0, which is black. With no shift it has L* 0, a* 0, b* 0, which is black. Daylight and the eye are the CIE's standards, D65 and the observer of 1931.

These are the most prominent peaks of the mean ε₂ between bands below 12 eV, after smoothing by 0.1 eV. The shares are those of the transitions within 0.25 eV of each, by the shells on which they start and end.

| Energy (eV) | ε₂ | Largest shares |
| --- | --- | --- |
| 2.20 | 7.14 | I p → I p 65% and Ag d → I p 19% |
| 7.02 | 6.64 | I p → Sr d 28%, I p → I p 13% and I p → I d 11% |

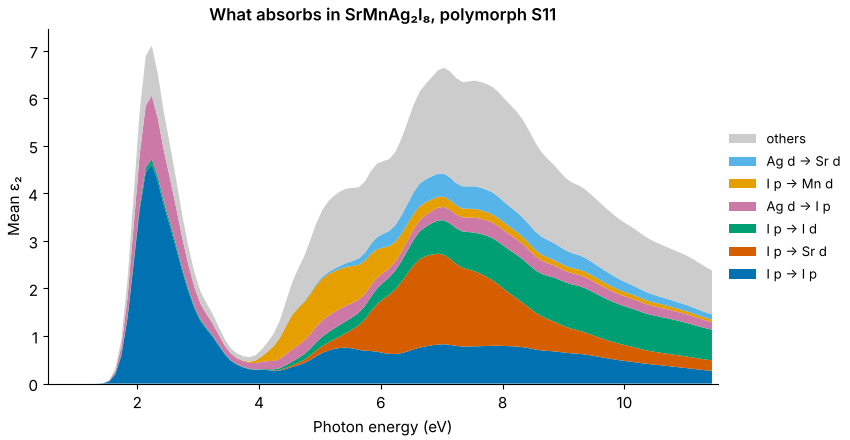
The mean ε₂, moved up by 0.49 eV to HSE06's gap, smoothed by 0.1 eV and split by the shells on which its transitions start and end. The shares are those at the coarser mesh's points, by the states' weights in the atoms' spheres.

#### Energy loss and films

A fast electron loses energy in proportion to −Im(1/ε), which peaks at a plasmon, where ε₁ passes through zero. A peak at which ε₁ stays far from zero comes from transitions between bands, and the main plasmon can lie above the range shown. Local fields, which are left out, move such peaks, and transitions above 30 eV count here only by their static part.

A free-standing film of thickness d passes the share |(1 − r²) e^(iδ) / (1 − r² e^(2iδ))|² of the light, with r = (√ε − 1)/(√ε + 1) and δ = 2π √ε d/λ. The table gives it in %, for the mean permittivity.

| Wavelength (nm) | 50 nm | 200 nm | 1000 nm |
| --- | --- | --- | --- |
| 193 | 1.9 | 0.0 | 0.0 |
| 248 | 11.6 | 0.1 | 0.0 |
| 355 | 51.0 | 19.9 | 0.1 |
| 405 | 35.9 | 3.6 | 0.0 |
| 486 | 14.7 | 0.1 | 0.0 |
| 589 | 13.7 | 0.4 | 0.0 |
| 656 | 23.8 | 11.6 | 0.0 |
| 1064 | 63.6 | 99.0 | 80.4 |
| 1550 | 79.5 | 53.0 | 69.2 |
| 2500 | 91.1 | 51.6 | 98.8 |

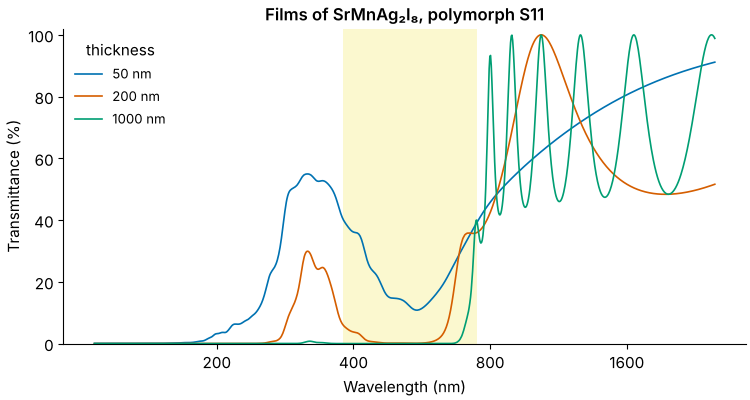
The transmittance of free-standing films of fine grains, with their interference fringes, moved up by 0.49 eV to HSE06's gap. Yellow marks the visible range.

#### Refractive index

Under the gap the principal indices are the roots of the tensor's eigenvalues, and the birefringence is the greatest less the least. The lattice's part, which lowers the index in the infrared, is left out.

| Wavelength (nm) | Least | Middle | Greatest | Mean | Birefringence |
| --- | --- | --- | --- | --- | --- |
| 1064 | 2.138 | 2.336 | 3.155 | 2.543 | 1.017 |
| 1550 | 2.119 | 2.285 | 2.995 | 2.466 | 0.876 |
| 2500 | 2.109 | 2.262 | 2.926 | 2.432 | 0.816 |
| 5000 | 2.105 | 2.252 | 2.896 | 2.418 | 0.791 |

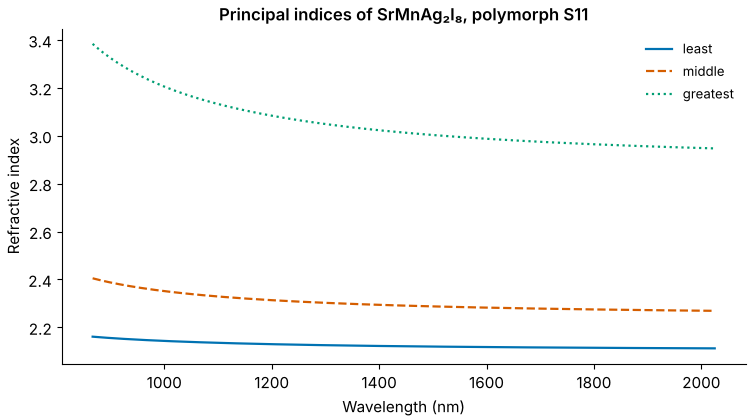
The three principal refractive indices where the crystal doesn't absorb by direct transitions, moved up by 0.49 eV to HSE06's gap. The lattice's part is left out.

Up to 1.15 eV the mean permittivity fits Sellmeier's form n² = 3.8871 + 2.0525 λ²/(λ² − 0.29402), with λ in µm, and misses by 2.6e-04 as a root mean square. From it come the group index, n − λ dn/dλ, and the dispersion of the group velocity, λ³/(2πc²) d²n/dλ². The lattice's part, which turns the dispersion negative in the infrared, is left out.

| Wavelength (nm) | Index | Group index | Dispersion (fs²/mm) |
| --- | --- | --- | --- |
| 1550 | 2.495 | 2.626 | 1258 |
| 2500 | 2.458 | 2.501 | 609 |

#### As a solar absorber

A film of thickness d with a mirror behind it absorbs the share 1 − exp(−2αd) of each energy in the standard spectrum AM1.5G (ASTM G173, 1000 W/m²), which gives its short-circuit current J. Its dark current is taken as the emission of a perfect absorber with its gap of 1.5085 eV, without spin–orbit coupling, at 300 K: J₀ = 2πq (kT)³ (x² + 2x + 2) exp(−x)/(h³c²) = 4.39e-20 mA/cm², with q the electron's charge and x the gap over kT. So a weak edge lowers the current, and isn't allowed to raise the open-circuit voltage, V = kT ln(J/J₀ + 1)/q. The efficiency is the greatest power on the diode's curve, J × V × the fill factor, over the sunlight's. All the sunlight above the gap would give 28.7 mA/cm² and 32.0%, which is Shockley and Queisser's limit. Defects, reflection and transport are left out.

| Thickness (nm) | J (mA/cm²) | Share of the light above the gap (%) | V (V) | Fill factor | Efficiency (%) |
| --- | --- | --- | --- | --- | --- |
| 50 | 16.55 | 58 | 1.225 | 0.899 | 18.2 |
| 100 | 19.45 | 68 | 1.229 | 0.899 | 21.5 |
| 200 | 21.39 | 75 | 1.231 | 0.900 | 23.7 |
| 500 | 23.33 | 81 | 1.234 | 0.900 | 25.9 |
| 1000 | 24.51 | 85 | 1.235 | 0.900 | 27.2 |
| 2000 | 25.50 | 89 | 1.236 | 0.900 | 28.3 |
| 5000 | 26.57 | 93 | 1.237 | 0.900 | 29.6 |

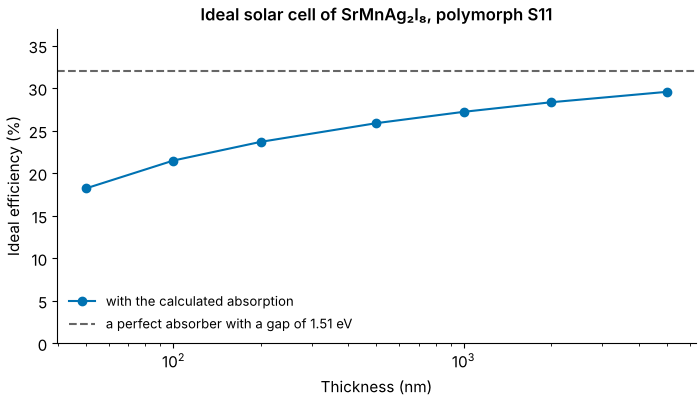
An ideal solar cell's efficiency against the film's thickness, with two passes of the light and a perfect absorber's dark current.

#### Error bars

Each value was found again from the coarser mesh's spectrum, and with the gap raised by its own error bar. Its error bar is the root of the sum of the two changes' squares. That covers the sampling of the Brillouin zone alone, and not along a₃, where both meshes have the same count. The last column has each value with r²SCAN+rVV10+U's own gap, and so shows how much it hangs on the functional. Neither covers excitons, local fields or the lattice's motion.

|  | Finer mesh | Coarser mesh | Gap raised by its error bar | ± | With no shift |
| --- | --- | --- | --- | --- | --- |
| Mean electronic permittivity after the shift | 5.939 | 5.785 | 5.909 | 0.157 | 6.634 |
| Least principal permittivity | 4.426 | 4.403 | 4.413 | 0.026 | 4.698 |
| Greatest principal permittivity | 8.335 | 8.284 | 8.278 | 0.077 | 9.684 |
| Mean index at 1064 nm | 2.5430 | 2.5040 | 2.5325 | 0.0404 | – |
| Birefringence at 1064 nm without local fields | 1.0174 | 1.0116 | 1.0011 | 0.0173 | – |
| Energy at which absorption first reaches 1 per µm (eV) | 1.697 | 1.715 | 1.722 | 0.030 | 1.234 |
| Absorption 0.5 eV above the least direct gap (1/µm) | 18.59 | 14.31 | 18.85 | 4.29 | 13.96 |
| Absorption 1 eV above the least direct gap (1/µm) | 31.15 | 37.88 | 31.50 | 6.74 | 24.65 |
| Ideal solar efficiency of a 500 nm film (%) | 25.89 | 25.25 | 25.59 | 0.70 | 26.48 |
| Ideal solar efficiency of a 2 µm film (%) | 28.35 | 27.44 | 28.04 | 0.96 | 28.72 |
| Solar limit of a perfect absorber with the same gap (%) | 32.00 | 32.00 | 31.68 | 0.32 | 31.66 |
| Reflectance at 589 nm (%) | 28.20 | 26.23 | 27.94 | 1.99 | 25.66 |

The error bar of HSE06's gaps is the 0.0259 eV between its two meshes, and covers the mesh alone.

#### Limits

The shift rests on HSE06. Another hybrid can give another gap, which the error bars don't cover.

Local fields differ between the axes, so they can change the birefringence by far more than its error bar here. A self-consistent response to a field includes them, and this spectrum doesn't.

Gaussians at a few k-points give the absorption just above the edge as separate bumps, and what they spill under the least direct gap is cut from ε₂ but kept in ε₁. So the onset and any thin film's efficiency are rough.

Transitions within an open shell (d–d or f–f), which are weak but can set a crystal's colour, aren't described by independent electrons. Nor are the multiplets and the pull of a hole left in such a shell, so an edge that starts on one is rough.



Further known sources of error: the limited number of empty bands.

